# Simulated properties of Ge2Bi3Sb3F32, polymorph S10

The nominal charges in Ge2Bi3Sb3F32 are Ge +4, Bi +3, Sb +5 and F -1. A structure search gave the polymorphs and their orderings their names. “The learned potential” is the interatomic potential of that search. These logs supplement a report on the compound, whose other calculations supply the inputs that aren't derived here.

S10, an ordered state, as relaxed in r²SCAN+rVV10 with no U, in fractional coordinates:
P1; a 8.326, b 9.139, c 9.197, α 79.5, β 70.3, γ 66.3
Ge 0.872 0.326 0.901
Ge 0.316 0.111 0.184
Bi 0.940 0.449 0.444
Bi 0.097 0.057 0.634
Bi 0.651 0.665 0.085
Sb 0.659 0.933 0.634
Sb 0.114 0.753 0.055
Sb 0.377 0.540 0.517
F 0.879 0.223 0.076
F 0.113 0.915 0.893
F 0.270 0.076 0.030
F 0.884 0.768 0.033
F 0.901 0.912 0.628
F 0.822 0.181 0.827
F 0.147 0.574 0.488
F 0.858 0.443 0.716
F 0.784 0.542 0.259
F 0.595 0.527 0.556
F 0.420 0.681 0.334
F 0.101 0.282 0.236
F 0.109 0.213 0.798
F 0.633 0.455 0.983
F 0.555 0.101 0.765
F 0.342 0.750 0.065
F 0.111 0.585 0.213
F 0.929 0.483 0.945
F 0.886 0.227 0.522
F 0.254 0.735 0.621
F 0.660 0.786 0.814
F 0.528 0.933 0.152
F 0.665 0.062 0.452
F 0.189 0.251 0.500
F 0.243 0.596 0.912
F 0.233 0.006 0.356
F 0.327 0.407 0.690
F 0.438 0.227 0.171
F 0.768 0.748 0.515
F 0.508 0.378 0.379
F 0.987 0.900 0.208
F 0.422 0.938 0.644
Ge has 5 or 6 F at 1.70–1.85 Å; Bi has 8 or 9 F at 2.14–2.61 Å (uncounted ones from 2.70); Sb has 6 F at 1.85–1.95 Å.
By those neighbours, no two Ge share an anion; the Bi polyhedra share corners and edges with one another and form isolated groups; no two Sb share an anion. All the bonds between cations and anions together form a three-dimensional network.

A calculation below may use another cell or other axes, or relax the structure again.

## Thermal expansion and heat capacity of polymorph S10

The phonons here are calculated in the learned interatomic potential that was used for the structure search.

A harmonic crystal doesn't expand. A real one does because its frequencies change with strain, so that straining it can lower the phonons' free energy at the cost of some elastic energy. Two routes are taken. The first expands to first order about the static structure, which gives every direction. The second finds the least of the free energy over several volumes, which also gives the bulk modulus against temperature, but it keeps the static shape of the cell at each volume. Neither includes the change of frequency that the phonons' own amplitudes bring.

### Polymorph S10

The structure (P1, 40 atoms) was taken from DFT and relaxed again in the learned potential, since phonons need a structure at rest in the forces that are used. Its volume went from 15.060 to 15.299 Å³ per atom, a change of 1.6%, and the furthest that an atom moved within the cell was 0.151 Å. The conventional cell is then a = 8.312, b = 9.196 and c = 9.290 Å, with α = 79.5°, β = 71.2° and γ = 65.8°.

The force constants come from moving each of the 40 atoms of the primitive cell by ±0.02 Å along three axes, in a supercell of 2840 atoms whose shortest repeat is 37.5 Å. On a mesh of 8×8×6 wave vectors, which avoids Γ, the frequencies reach 24.56 THz and average 8.96 THz. The lowest is 0.03 THz, so none on this mesh is imaginary.

The softest interpolated modes were calculated again in supercells that hold their wave vectors, which are given in the conventional cell's reciprocal axes.

| q | Atoms in the supercell | Lowest mode as interpolated (THz) | Calculated directly (THz) |
| --- | --- | --- | --- |
| (0, 0, 1/6) | 240 | 0.21i | 0.19 |

The mesh's modes are spread as follows, per atom of the crystal. Each mode is divided among the elements by their shares of its kinetic energy.

| Frequency (THz) | All | F | Ge | Sb | Bi |
| --- | --- | --- | --- | --- | --- |
| 0.00 to 0.82 | 0.0462 | 0.0211 | 0.0039 | 0.0089 | 0.0124 |
| 0.82 to 1.64 | 0.1931 | 0.1109 | 0.0165 | 0.0296 | 0.0361 |
| 1.64 to 2.46 | 0.2747 | 0.1631 | 0.0165 | 0.0456 | 0.0495 |
| 2.46 to 3.28 | 0.2376 | 0.1605 | 0.0093 | 0.0220 | 0.0459 |
| 3.28 to 4.09 | 0.1367 | 0.0964 | 0.0067 | 0.0051 | 0.0285 |
| 4.09 to 4.91 | 0.0833 | 0.0506 | 0.0034 | 0.0010 | 0.0282 |
| 4.91 to 5.73 | 0.2014 | 0.1837 | 0.0072 | 0.0017 | 0.0088 |
| 5.73 to 6.55 | 0.1518 | 0.1457 | 0.0025 | 0.0021 | 0.0015 |
| 6.55 to 7.37 | 0.0500 | 0.0452 | 0.0028 | 0.0004 | 0.0015 |
| 7.37 to 8.19 | 0.1530 | 0.1377 | 0.0011 | 0.0136 | 0.0006 |
| 8.19 to 9.01 | 0.2740 | 0.2369 | 0.0040 | 0.0314 | 0.0017 |
| 9.01 to 9.83 | 0.1684 | 0.1412 | 0.0107 | 0.0142 | 0.0023 |
| 9.83 to 10.65 | 0.1092 | 0.0951 | 0.0101 | 0.0022 | 0.0019 |
| 10.65 to 11.46 | 0.0954 | 0.0788 | 0.0141 | 0.0004 | 0.0023 |
| 11.46 to 12.28 | 0.0411 | 0.0366 | 0.0038 | 0.0001 | 0.0006 |
| 12.28 to 13.10 | 0.0542 | 0.0518 | 0.0005 | 0.0001 | 0.0017 |
| 13.10 to 13.92 | 0.0243 | 0.0238 | 0.0002 | 0.0000 | 0.0003 |
| 13.92 to 14.74 | 0.0414 | 0.0408 | 0.0003 | 0.0001 | 0.0003 |
| 14.74 to 15.56 | 0.0310 | 0.0301 | 0.0002 | 0.0006 | 0.0001 |
| 15.56 to 16.38 | 0.0602 | 0.0569 | 0.0021 | 0.0010 | 0.0001 |
| 16.38 to 17.20 | 0.0824 | 0.0729 | 0.0076 | 0.0017 | 0.0002 |
| 17.20 to 18.02 | 0.0460 | 0.0398 | 0.0029 | 0.0032 | 0.0001 |
| 18.02 to 18.83 | 0.0836 | 0.0745 | 0.0027 | 0.0064 | 0.0001 |
| 18.83 to 19.65 | 0.0906 | 0.0810 | 0.0028 | 0.0067 | 0.0001 |
| 19.65 to 20.47 | 0.0452 | 0.0388 | 0.0020 | 0.0043 | 0.0001 |
| 20.47 to 21.29 | 0.0281 | 0.0275 | 0.0000 | 0.0006 | 0.0000 |
| 21.29 to 22.11 | 0.0969 | 0.0805 | 0.0003 | 0.0160 | 0.0000 |
| 22.11 to 22.93 | 0.0750 | 0.0602 | 0.0088 | 0.0059 | 0.0000 |
| 23.75 to 24.57 | 0.0250 | 0.0179 | 0.0070 | 0.0000 | 0.0000 |

#### Heat capacity and entropy

With x = hν/kT, a mode adds k·x²eˣ/(eˣ − 1)² to the heat capacity, k[x/(eˣ − 1) − ln(1 − e⁻ˣ)] to the entropy, and hν/2 + kT ln(1 − e⁻ˣ) to the free energy. These are averaged over the mesh, and given per atom. The mean square frequency is 121.64 THz², which corresponds to a Debye temperature of (h/k)·√(5⟨ν²⟩/3) = 683 K.

| T (K) | Free energy (meV) | Energy (meV) | Entropy (k) | Cv (k) | Cv (J/(g K)) |
| --- | --- | --- | --- | --- | --- |
| 0 | 55.56 | 55.56 | 0.0000 | 0.0000 | 0.0000 |
| 30 | 55.39 | 55.92 | 0.2062 | 0.3786 | 0.0721 |
| 40 | 55.15 | 56.32 | 0.3378 | 0.5412 | 0.1031 |
| 50 | 54.80 | 56.85 | 0.4746 | 0.6880 | 0.1311 |
| 75 | 53.41 | 58.69 | 0.8170 | 1.0156 | 0.1935 |
| 100 | 51.29 | 61.19 | 1.1490 | 1.2988 | 0.2475 |
| 125 | 48.47 | 64.26 | 1.4654 | 1.5385 | 0.2932 |
| 150 | 44.99 | 67.79 | 1.7642 | 1.7401 | 0.3316 |
| 200 | 36.19 | 76.01 | 2.3103 | 2.0535 | 0.3913 |
| 250 | 25.17 | 85.36 | 2.7940 | 2.2773 | 0.4339 |
| 300 | 12.19 | 95.54 | 3.2242 | 2.4380 | 0.4645 |
| 350 | −2.55 | 106.31 | 3.6092 | 2.5544 | 0.4867 |
| 400 | −18.86 | 117.51 | 3.9562 | 2.6403 | 0.5031 |
| 450 | −36.59 | 129.03 | 4.2710 | 2.7047 | 0.5154 |
| 500 | −55.62 | 140.79 | 4.5587 | 2.7539 | 0.5247 |
| 600 | −97.16 | 164.84 | 5.0673 | 2.8223 | 0.5378 |
| 700 | −142.76 | 189.37 | 5.5059 | 2.8662 | 0.5461 |
| 800 | −191.89 | 214.20 | 5.8907 | 2.8959 | 0.5518 |
| 900 | −244.16 | 239.25 | 6.2330 | 2.9167 | 0.5558 |
| 1000 | −299.22 | 264.45 | 6.5412 | 2.9319 | 0.5587 |

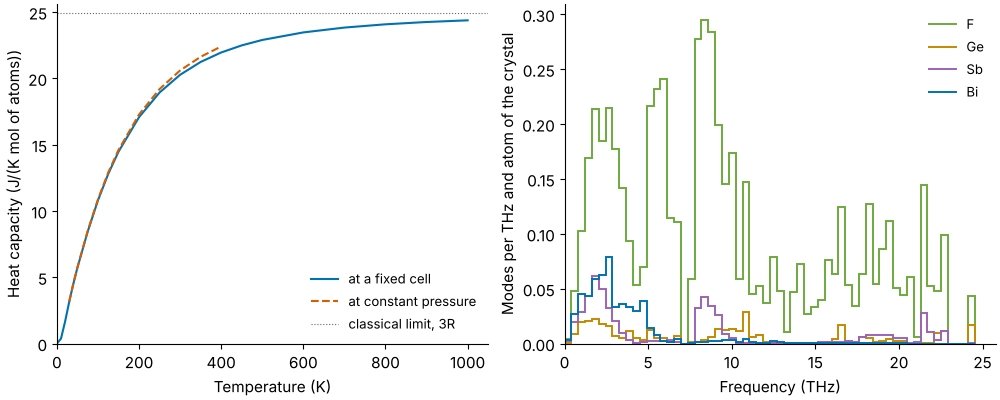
The lattice's heat capacity in S10 (left), and the density of the phonons from which it comes, divided among the elements by their shares of each mode's kinetic energy (right). The curve at constant pressure ends before the strain from warming passes 1.7% in the mean or 3% in one direction.

#### Stiffness

The cell was strained by ±0.6% in each of the six Voigt directions, with shears as engineering strains, and its atoms were relaxed each time. x, y and z are the Cartesian axes in which the conventional cell's unit vectors are a = (1.000, −0.001, 0.000), b = (0.411, 0.912, 0.000), c = (0.324, 0.055, 0.945). Stresses are in GPa, and positive in tension.

| Strain | xx | yy | zz | yz | xz | xy | Energy (meV/atom) | Largest shift (Å) |
| --- | --- | --- | --- | --- | --- | --- | --- | --- |
| +xx | 0.392 | 0.127 | 0.068 | 0.002 | 0.015 | −0.007 | 0.115 | 0.028 |
| −xx | −0.415 | −0.137 | −0.072 | −0.002 | −0.017 | 0.003 | 0.119 | 0.031 |
| +yy | 0.129 | 0.280 | 0.092 | 0.013 | 0.008 | −0.041 | 0.081 | 0.035 |
| −yy | −0.135 | −0.301 | −0.099 | −0.012 | −0.007 | 0.043 | 0.086 | 0.037 |
| +zz | 0.070 | 0.094 | 0.183 | −0.022 | 0.030 | −0.022 | 0.053 | 0.032 |
| −zz | −0.070 | −0.097 | −0.191 | 0.024 | −0.033 | 0.018 | 0.055 | 0.034 |
| +yz | 0.002 | 0.012 | −0.023 | 0.116 | −0.015 | −0.006 | 0.035 | 0.020 |
| −yz | −0.002 | −0.012 | 0.023 | −0.113 | 0.015 | 0.004 | 0.034 | 0.020 |
| +xz | 0.016 | 0.007 | 0.031 | −0.015 | 0.038 | −0.005 | 0.011 | 0.027 |
| −xz | −0.016 | −0.008 | −0.031 | 0.015 | −0.037 | 0.002 | 0.011 | 0.027 |
| +xy | −0.005 | −0.043 | −0.020 | −0.005 | −0.004 | 0.031 | 0.010 | 0.031 |
| −xy | 0.006 | 0.042 | 0.020 | 0.005 | 0.004 | −0.037 | 0.012 | 0.029 |

Each column of the stiffness is the difference between two such stresses over 0.012. So C₁₁ = (0.392 − (−0.415))/0.012 = 67.2 GPa. Making the matrix symmetric and giving it the relaxed structure's symmetry changes no entry by more than 0.1 GPa.

| C (GPa) | xx | yy | zz | yz | xz | xy |
| --- | --- | --- | --- | --- | --- | --- |
| xx | 67.2 | 22.0 | 11.7 | 0.3 | 2.7 | −0.8 |
| yy | 22.0 | 48.4 | 15.9 | 2.0 | 1.2 | −7.0 |
| zz | 11.7 | 15.9 | 31.1 | −3.8 | 5.2 | −3.3 |
| yz | 0.3 | 2.0 | −3.8 | 19.0 | −2.5 | −0.9 |
| xz | 2.7 | 1.2 | 5.2 | −2.5 | 6.3 | −0.6 |
| xy | −0.8 | −7.0 | −3.3 | −0.9 | −0.6 | 5.6 |

Its least eigenvalue is 4.1 GPa, so it resists every strain. Its inverse is the compliance S, and one over the sum of S's upper left nine entries is the static bulk modulus under even pressure, 19.6 GPa.

#### Grüneisen parameters

The force constants were calculated again in each of the twelve strained cells. A mode with eigenvector e and angular frequency ω then has γᵢ = −⟨e|∂D/∂εᵢ|e⟩/(2ω²) = −∂ln ω/∂εᵢ, where D is the dynamical matrix, and its volume parameter is the mean of γ along x, y and z. The optical modes at Γ are these. Modes within 0.005 THz share their mean. No separate long-range electric term is added to the phonons, so the splitting of longitudinal from transverse optical modes is missing at Γ and rough near it.

| Mode | THz | Mostly | γ xx | γ yy | γ zz | γ volume |
| --- | --- | --- | --- | --- | --- | --- |
| 4 | 0.84 | F 66% | 0.17 | −0.71 | 1.52 | 0.33 |
| 5 | 1.16 | F 52% | 1.36 | 0.77 | 0.41 | 0.85 |
| 6 | 1.19 | F 51% | 1.69 | −0.29 | 0.81 | 0.74 |
| 7 | 1.26 | F 66% | −0.27 | 1.57 | −0.36 | 0.31 |
| 8 | 1.44 | F 84% | −5.69 | 0.99 | −1.61 | −2.11 |
| 9 | 1.59 | F 51% | 0.36 | 2.66 | 1.66 | 1.56 |
| 10 | 1.61 | F 62% | 1.08 | 1.49 | −0.77 | 0.60 |
| 11 | 1.66 | F 60% | 0.02 | −0.92 | −0.11 | −0.34 |
| 12 | 1.73 | F 69% | 0.12 | 1.41 | 0.60 | 0.71 |
| 13 | 1.82 | F 51% | 2.22 | 3.87 | 0.74 | 2.28 |
| 14 | 1.92 | F 59% | 2.73 | 2.54 | 0.64 | 1.97 |
| 15 | 1.96 | F 63% | −0.41 | 1.11 | 0.00 | 0.24 |
| 16 | 2.02 | F 73% | 0.82 | 2.71 | 1.05 | 1.53 |
| 17 | 2.06 | F 65% | 0.28 | 2.94 | 1.16 | 1.46 |
| 18 | 2.13 | F 42% | 2.15 | 1.75 | 2.16 | 2.02 |
| 19 | 2.26 | F 56% | 0.61 | 2.23 | 0.94 | 1.26 |
| 20 | 2.35 | F 63% | 1.56 | 2.47 | 1.75 | 1.93 |
| 21 | 2.43 | F 62% | 0.57 | 1.44 | 0.90 | 0.97 |
| 22 | 2.49 | F 55% | 1.56 | 2.73 | 1.55 | 1.94 |
| 23 | 2.53 | F 59% | 1.85 | 1.75 | 1.06 | 1.56 |
| 24 | 2.69 | F 54% | 0.65 | 0.97 | 1.30 | 0.97 |
| 25 | 2.70 | F 69% | 4.00 | 2.03 | 1.96 | 2.66 |
| 26 | 2.72 | F 68% | 0.91 | 0.59 | 1.39 | 0.96 |
| 27 | 2.81 | F 65% | 0.90 | 2.38 | 1.52 | 1.60 |
| 28 | 2.91 | F 73% | 0.88 | 1.32 | 1.01 | 1.07 |
| 29 | 3.08 | F 82% | 0.20 | 1.39 | 0.45 | 0.68 |
| 30 | 3.19 | F 75% | 2.28 | 1.81 | 3.39 | 2.49 |
| 31 | 3.26 | F 59% | 3.21 | 0.96 | 0.37 | 1.51 |
| 32 | 3.41 | F 74% | 2.51 | 0.58 | 1.29 | 1.46 |
| 33 | 3.54 | F 92% | 0.42 | 1.19 | 0.96 | 0.86 |
| 34 | 3.68 | F 75% | 0.50 | 0.66 | −0.11 | 0.35 |
| 35 | 3.81 | F 73% | 0.13 | 0.36 | 0.95 | 0.48 |
| 36 | 4.07 | F 63% | 0.04 | 1.66 | 1.11 | 0.94 |
| 37 | 4.25 | F 69% | −0.05 | 0.06 | 0.35 | 0.12 |
| 38 | 4.51 | Bi 75% | 0.09 | 0.49 | 0.59 | 0.39 |
| 39 | 4.77 | F 80% | −0.31 | 0.39 | −0.04 | 0.01 |
| 40 | 4.98 | F 86% | −0.36 | 0.04 | 0.27 | −0.02 |
| 41 | 5.04 | F 98% | 0.60 | 0.22 | 0.11 | 0.31 |
| 42 | 5.19 | F 95% | 0.23 | 0.24 | 0.10 | 0.19 |
| 43 | 5.31 | F 87% | 0.12 | −0.13 | −0.19 | −0.07 |
| 44 | 5.34 | F 94% | 0.19 | 0.43 | 0.44 | 0.35 |
| 45 | 5.48 | F 96% | 0.10 | 0.52 | 0.46 | 0.36 |
| 46 | 5.54 | F 97% | −0.03 | 0.39 | 0.02 | 0.13 |
| 47 | 5.68 | F 98% | 0.28 | 0.11 | 0.11 | 0.17 |
| 48 | 5.87 | F 96% | 0.45 | 0.54 | 0.56 | 0.51 |
| 49 | 5.92 | F 95% | 0.29 | 0.83 | 0.41 | 0.51 |
| 50 | 6.01 | F 96% | 0.33 | 0.91 | 0.49 | 0.58 |
| 51 | 6.08 | F 97% | 0.54 | 0.60 | 0.55 | 0.56 |
| 52 | 6.24 | F 95% | 0.33 | 0.76 | 0.41 | 0.50 |
| 53 | 6.34 | F 96% | 0.31 | 0.27 | 0.36 | 0.31 |
| 54 | 6.63 | F 94% | 0.38 | 0.70 | 0.75 | 0.61 |
| 55 | 6.75 | F 87% | 0.11 | 0.32 | 0.13 | 0.19 |
| 56 | 7.56 | F 97% | 0.01 | 0.18 | 0.18 | 0.12 |
| 57 | 7.79 | F 92% | −0.17 | −0.10 | 0.13 | −0.05 |
| 58 | 7.89 | F 93% | −0.15 | 0.10 | −0.04 | −0.03 |
| 59 | 7.96 | F 84% | −0.10 | 0.10 | −0.21 | −0.07 |
| 60 | 8.00 | F 81% | −0.02 | −0.09 | 0.05 | −0.02 |
| 61 | 8.12 | F 85% | 0.02 | −0.12 | 0.10 | 0.00 |
| 62 | 8.14 | F 88% | −0.07 | 0.21 | −0.12 | 0.01 |
| 63 | 8.23 | F 95% | −0.08 | 0.10 | 0.15 | 0.05 |
| 64 | 8.37 | F 82% | −0.02 | 0.09 | 0.11 | 0.06 |
| 65 | 8.43 | F 80% | 0.33 | 0.29 | 0.08 | 0.23 |
| 66 | 8.46 | F 85% | −0.04 | 0.14 | 0.03 | 0.04 |
| 67 | 8.55 | F 92% | 0.09 | 0.27 | 0.12 | 0.16 |
| 68 | 8.61 | F 84% | 0.30 | 0.25 | 0.29 | 0.28 |
| 69 | 8.64 | F 88% | 0.18 | 0.43 | 0.07 | 0.22 |
| 70 | 8.77 | F 82% | 0.08 | 0.08 | 0.18 | 0.11 |
| 71 | 8.79 | F 93% | 0.12 | 0.42 | 0.45 | 0.33 |
| 72 | 8.86 | F 82% | 0.24 | 0.27 | 0.23 | 0.25 |
| 73 | 8.95 | F 93% | 0.37 | 0.38 | 0.14 | 0.30 |
| 74 | 9.16 | F 81% | 0.57 | 0.37 | 0.33 | 0.42 |
| 75 | 9.23 | F 76% | 0.54 | 0.40 | 0.30 | 0.41 |
| 76 | 9.33 | F 82% | 0.53 | 0.48 | 0.25 | 0.42 |
| 77 | 9.42 | F 80% | 0.27 | 0.23 | 0.31 | 0.27 |
| 78 | 9.59 | F 91% | 0.18 | 0.59 | 0.51 | 0.43 |
| 79 | 9.80 | F 92% | 0.17 | 0.42 | 0.37 | 0.32 |
| 80 | 9.86 | F 84% | 0.13 | 0.29 | 0.24 | 0.22 |
| 81 | 9.97 | F 90% | 0.11 | 0.48 | 0.24 | 0.28 |
| 82 | 10.08 | F 85% | 0.14 | 0.22 | 0.29 | 0.22 |
| 83 | 10.32 | F 87% | 0.08 | 0.07 | −0.05 | 0.04 |
| 84 | 10.63 | F 73% | 0.21 | 0.43 | 0.34 | 0.32 |
| 85 | 10.71 | F 79% | 0.04 | 0.11 | 0.26 | 0.14 |
| 86 | 10.84 | F 85% | 0.07 | 0.42 | 0.15 | 0.21 |
| 87 | 11.06 | F 88% | 0.34 | 0.17 | 0.26 | 0.26 |
| 88 | 11.48 | F 85% | 0.06 | 0.31 | −0.01 | 0.12 |
| 89 | 12.02 | F 94% | 0.20 | 0.36 | 0.14 | 0.24 |
| 90 | 12.48 | F 96% | −0.25 | −0.30 | −0.25 | −0.27 |
| 91 | 12.96 | F 96% | 0.34 | 0.43 | 0.34 | 0.37 |
| 92 | 13.87 | F 98% | 0.45 | 0.72 | 0.21 | 0.46 |
| 93 | 13.96 | F 99% | 0.32 | 0.68 | 0.21 | 0.40 |
| 94 | 14.64 | F 99% | 0.25 | 0.33 | 0.06 | 0.21 |
| 95 | 15.51 | F 96% | 0.82 | 0.76 | −0.08 | 0.50 |
| 96 | 15.85 | F 92% | 1.08 | 0.89 | 0.68 | 0.88 |
| 97 | 16.07 | F 94% | 0.62 | 0.64 | 0.19 | 0.48 |
| 98 | 16.45 | F 95% | 0.69 | 0.20 | 0.08 | 0.33 |
| 99 | 16.56 | F 76% | 0.33 | 0.60 | 0.11 | 0.35 |
| 100 | 17.12 | F 92% | 0.69 | 0.32 | 0.11 | 0.38 |
| 101 | 17.57 | F 91% | 0.77 | 0.35 | 0.23 | 0.45 |
| 102 | 17.81 | F 86% | 0.77 | 0.44 | 0.39 | 0.53 |
| 103 | 17.89 | F 85% | 0.87 | 0.49 | 0.33 | 0.56 |
| 104 | 18.12 | F 89% | 0.26 | 0.21 | −0.01 | 0.15 |
| 105 | 18.20 | F 82% | 0.40 | 0.43 | 0.37 | 0.40 |
| 106 | 18.43 | F 93% | 0.44 | 0.27 | 0.27 | 0.33 |
| 107 | 18.88 | F 88% | 0.48 | 0.28 | 0.07 | 0.28 |
| 108 | 19.10 | F 92% | 0.44 | 0.19 | 0.07 | 0.24 |
| 109 | 19.36 | F 92% | 0.38 | 0.17 | 0.01 | 0.19 |
| 110 | 19.61 | F 88% | 0.36 | 0.29 | 0.14 | 0.26 |
| 111 | 19.87 | F 87% | 0.22 | 0.19 | 0.08 | 0.17 |
| 112 | 20.65 | F 100% | 0.22 | 0.05 | 0.24 | 0.17 |
| 113 | 21.28 | F 85% | 0.11 | 0.11 | 0.06 | 0.09 |
| 114 | 21.43 | F 83% | 0.16 | 0.20 | 0.04 | 0.13 |
| 115 | 21.64 | F 84% | 0.05 | 0.24 | 0.13 | 0.14 |
| 116 | 21.74 | F 83% | 0.09 | 0.23 | 0.07 | 0.13 |
| 117 | 22.25 | F 79% | −0.04 | −0.02 | 0.12 | 0.02 |
| 118 | 22.61 | F 78% | 0.03 | −0.01 | 0.14 | 0.05 |
| 119 | 22.67 | F 85% | 0.05 | −0.01 | −0.05 | 0.00 |
| 120 | 24.41 | F 72% | −0.03 | −0.09 | 0.00 | −0.04 |

Over the whole mesh, with the branches numbered by frequency at each wave vector:

| Branch | Range (THz) | Mean γ | Its standard deviation | Heat capacity at 300 K (k) | Mostly |
| --- | --- | --- | --- | --- | --- |
| 1 | 0.03 to 0.80 | −1.80 | 2.02 | 0.984 | F 47% |
| 2 | 0.18 to 1.00 | −0.07 | 1.06 | 0.999 | F 45% |
| 3 | 0.34 to 1.09 | 0.38 | 0.87 | 0.998 | F 52% |
| 4 | 0.75 to 1.19 | 0.41 | 0.61 | 0.998 | F 53% |
| 5 | 0.98 to 1.29 | 0.34 | 0.58 | 0.997 | F 53% |
| 6 | 1.10 to 1.42 | 0.31 | 0.70 | 0.997 | F 57% |
| 7 | 1.23 to 1.51 | 0.46 | 0.60 | 0.996 | F 59% |
| 8 | 1.31 to 1.58 | 0.56 | 0.89 | 0.995 | F 61% |
| 9 | 1.40 to 1.64 | 0.64 | 0.62 | 0.995 | F 65% |
| 10 | 1.55 to 1.72 | 0.98 | 0.61 | 0.994 | F 63% |
| 11 | 1.62 to 1.79 | 1.31 | 0.52 | 0.994 | F 60% |
| 12 | 1.70 to 1.87 | 1.22 | 0.50 | 0.993 | F 60% |
| 13 | 1.79 to 1.98 | 1.23 | 0.42 | 0.993 | F 59% |
| 14 | 1.83 to 2.02 | 1.45 | 0.37 | 0.992 | F 59% |
| 15 | 1.91 to 2.07 | 1.54 | 0.37 | 0.992 | F 61% |
| 16 | 1.99 to 2.13 | 1.52 | 0.39 | 0.991 | F 61% |
| 17 | 2.06 to 2.19 | 1.53 | 0.30 | 0.990 | F 62% |
| 18 | 2.11 to 2.29 | 1.54 | 0.31 | 0.990 | F 59% |
| 19 | 2.20 to 2.35 | 1.50 | 0.50 | 0.989 | F 56% |
| 20 | 2.26 to 2.47 | 1.38 | 0.46 | 0.988 | F 57% |
| 21 | 2.36 to 2.53 | 1.62 | 0.41 | 0.987 | F 58% |
| 22 | 2.45 to 2.61 | 1.67 | 0.34 | 0.987 | F 59% |
| 23 | 2.50 to 2.67 | 1.49 | 0.39 | 0.986 | F 60% |
| 24 | 2.59 to 2.74 | 1.39 | 0.39 | 0.985 | F 63% |
| 25 | 2.68 to 2.84 | 1.42 | 0.50 | 0.984 | F 66% |
| 26 | 2.74 to 2.90 | 1.35 | 0.35 | 0.983 | F 69% |
| 27 | 2.80 to 2.98 | 1.43 | 0.35 | 0.982 | F 70% |
| 28 | 2.87 to 3.05 | 1.38 | 0.41 | 0.981 | F 69% |
| 29 | 3.04 to 3.17 | 1.51 | 0.32 | 0.980 | F 78% |
| 30 | 3.10 to 3.27 | 1.06 | 0.32 | 0.979 | F 78% |
| 31 | 3.25 to 3.38 | 0.76 | 0.30 | 0.977 | F 72% |
| 32 | 3.36 to 3.56 | 0.98 | 0.35 | 0.975 | F 71% |
| 33 | 3.45 to 3.69 | 0.99 | 0.25 | 0.973 | F 78% |
| 34 | 3.62 to 3.82 | 0.66 | 0.22 | 0.971 | F 73% |
| 35 | 3.79 to 3.95 | 0.53 | 0.16 | 0.969 | F 63% |
| 36 | 3.95 to 4.23 | 0.75 | 0.14 | 0.965 | F 65% |
| 37 | 4.24 to 4.45 | 0.23 | 0.19 | 0.961 | F 58% |
| 38 | 4.52 to 4.78 | 0.31 | 0.16 | 0.955 | F 49% |
| 39 | 4.75 to 4.98 | 0.12 | 0.12 | 0.951 | F 76% |
| 40 | 4.94 to 5.05 | 0.30 | 0.06 | 0.948 | F 94% |
| 41 | 5.04 to 5.22 | 0.17 | 0.09 | 0.946 | F 82% |
| 42 | 5.19 to 5.27 | 0.09 | 0.12 | 0.944 | F 90% |
| 43 | 5.23 to 5.36 | 0.21 | 0.11 | 0.942 | F 88% |
| 44 | 5.34 to 5.49 | 0.37 | 0.14 | 0.939 | F 91% |
| 45 | 5.45 to 5.57 | 0.20 | 0.14 | 0.938 | F 95% |
| 46 | 5.50 to 5.67 | 0.29 | 0.09 | 0.936 | F 94% |
| 47 | 5.66 to 5.76 | 0.31 | 0.06 | 0.933 | F 97% |
| 48 | 5.73 to 5.88 | 0.45 | 0.07 | 0.931 | F 97% |
| 49 | 5.86 to 5.93 | 0.56 | 0.06 | 0.929 | F 95% |
| 50 | 5.97 to 6.05 | 0.57 | 0.05 | 0.926 | F 96% |
| 51 | 6.05 to 6.13 | 0.43 | 0.06 | 0.924 | F 97% |
| 52 | 6.13 to 6.26 | 0.47 | 0.03 | 0.922 | F 96% |
| 53 | 6.30 to 6.41 | 0.33 | 0.05 | 0.918 | F 95% |
| 54 | 6.57 to 6.70 | 0.53 | 0.15 | 0.911 | F 93% |
| 55 | 6.72 to 6.83 | 0.24 | 0.15 | 0.908 | F 88% |
| 56 | 7.56 to 7.65 | 0.13 | 0.02 | 0.885 | F 96% |
| 57 | 7.79 to 7.89 | −0.07 | 0.03 | 0.879 | F 91% |
| 58 | 7.84 to 7.95 | −0.03 | 0.03 | 0.877 | F 91% |
| 59 | 7.93 to 8.03 | −0.01 | 0.03 | 0.875 | F 88% |
| 60 | 8.01 to 8.10 | −0.01 | 0.03 | 0.872 | F 89% |
| 61 | 8.08 to 8.18 | 0.00 | 0.03 | 0.870 | F 86% |
| 62 | 8.16 to 8.24 | 0.03 | 0.04 | 0.868 | F 89% |
| 63 | 8.23 to 8.33 | 0.05 | 0.04 | 0.865 | F 87% |
| 64 | 8.31 to 8.40 | 0.09 | 0.04 | 0.863 | F 86% |
| 65 | 8.35 to 8.48 | 0.11 | 0.05 | 0.862 | F 83% |
| 66 | 8.46 to 8.56 | 0.15 | 0.05 | 0.859 | F 85% |
| 67 | 8.54 to 8.64 | 0.18 | 0.04 | 0.857 | F 87% |
| 68 | 8.62 to 8.70 | 0.23 | 0.05 | 0.854 | F 88% |
| 69 | 8.67 to 8.79 | 0.20 | 0.04 | 0.853 | F 87% |
| 70 | 8.72 to 8.84 | 0.25 | 0.04 | 0.851 | F 87% |
| 71 | 8.80 to 8.91 | 0.30 | 0.05 | 0.848 | F 86% |
| 72 | 8.88 to 9.01 | 0.30 | 0.05 | 0.846 | F 87% |
| 73 | 8.96 to 9.12 | 0.38 | 0.06 | 0.842 | F 84% |
| 74 | 9.04 to 9.20 | 0.35 | 0.05 | 0.839 | F 82% |
| 75 | 9.15 to 9.30 | 0.35 | 0.04 | 0.837 | F 82% |
| 76 | 9.32 to 9.43 | 0.32 | 0.07 | 0.832 | F 82% |
| 77 | 9.41 to 9.53 | 0.29 | 0.04 | 0.829 | F 82% |
| 78 | 9.60 to 9.77 | 0.38 | 0.06 | 0.822 | F 88% |
| 79 | 9.75 to 9.86 | 0.29 | 0.07 | 0.818 | F 88% |
| 80 | 9.87 to 9.97 | 0.25 | 0.06 | 0.815 | F 88% |
| 81 | 9.96 to 10.12 | 0.25 | 0.04 | 0.810 | F 90% |
| 82 | 10.07 to 10.19 | 0.28 | 0.03 | 0.807 | F 90% |
| 83 | 10.32 to 10.56 | 0.15 | 0.04 | 0.798 | F 83% |
| 84 | 10.62 to 10.73 | 0.22 | 0.04 | 0.789 | F 81% |
| 85 | 10.70 to 10.82 | 0.19 | 0.03 | 0.786 | F 82% |
| 86 | 10.81 to 11.00 | 0.23 | 0.03 | 0.781 | F 80% |
| 87 | 10.99 to 11.36 | 0.23 | 0.03 | 0.772 | F 86% |
| 88 | 11.48 to 11.73 | 0.15 | 0.05 | 0.757 | F 86% |
| 89 | 12.03 to 12.49 | 0.18 | 0.11 | 0.733 | F 94% |
| 90 | 12.42 to 12.72 | −0.21 | 0.09 | 0.725 | F 96% |
| 91 | 12.89 to 13.31 | 0.50 | 0.07 | 0.705 | F 96% |
| 92 | 13.84 to 13.94 | 0.40 | 0.03 | 0.673 | F 98% |
| 93 | 13.92 to 14.08 | 0.35 | 0.04 | 0.670 | F 98% |
| 94 | 14.64 to 14.86 | 0.28 | 0.04 | 0.641 | F 98% |
| 95 | 15.48 to 15.65 | 0.55 | 0.05 | 0.612 | F 96% |
| 96 | 15.75 to 16.06 | 0.71 | 0.09 | 0.600 | F 96% |
| 97 | 15.94 to 16.45 | 0.58 | 0.04 | 0.591 | F 93% |
| 98 | 16.29 to 16.51 | 0.37 | 0.06 | 0.579 | F 93% |
| 99 | 16.50 to 16.68 | 0.35 | 0.04 | 0.574 | F 80% |
| 100 | 16.63 to 17.40 | 0.38 | 0.06 | 0.562 | F 91% |
| 101 | 16.83 to 17.63 | 0.39 | 0.05 | 0.551 | F 92% |
| 102 | 17.76 to 17.89 | 0.38 | 0.10 | 0.529 | F 83% |
| 103 | 17.91 to 18.14 | 0.33 | 0.11 | 0.521 | F 91% |
| 104 | 18.12 to 18.31 | 0.30 | 0.07 | 0.515 | F 92% |
| 105 | 18.24 to 18.65 | 0.43 | 0.09 | 0.508 | F 84% |
| 106 | 18.41 to 19.06 | 0.36 | 0.04 | 0.496 | F 88% |
| 107 | 18.83 to 19.30 | 0.31 | 0.02 | 0.486 | F 89% |
| 108 | 19.12 to 19.51 | 0.26 | 0.03 | 0.477 | F 91% |
| 109 | 19.34 to 19.73 | 0.25 | 0.07 | 0.470 | F 89% |
| 110 | 19.55 to 19.96 | 0.22 | 0.08 | 0.463 | F 87% |
| 111 | 19.89 to 20.32 | 0.27 | 0.04 | 0.449 | F 86% |
| 112 | 20.64 to 20.66 | 0.17 | 0.00 | 0.432 | F 100% |
| 113 | 21.27 to 21.39 | 0.10 | 0.00 | 0.410 | F 83% |
| 114 | 21.41 to 21.58 | 0.14 | 0.01 | 0.406 | F 83% |
| 115 | 21.62 to 21.73 | 0.13 | 0.01 | 0.400 | F 84% |
| 116 | 21.74 to 22.04 | 0.14 | 0.01 | 0.395 | F 82% |
| 117 | 22.25 to 22.41 | 0.03 | 0.00 | 0.380 | F 79% |
| 118 | 22.57 to 22.70 | 0.04 | 0.01 | 0.371 | F 79% |
| 119 | 22.68 to 22.92 | 0.02 | 0.01 | 0.367 | F 83% |
| 120 | 24.41 to 24.56 | −0.04 | 0.00 | 0.318 | F 72% |

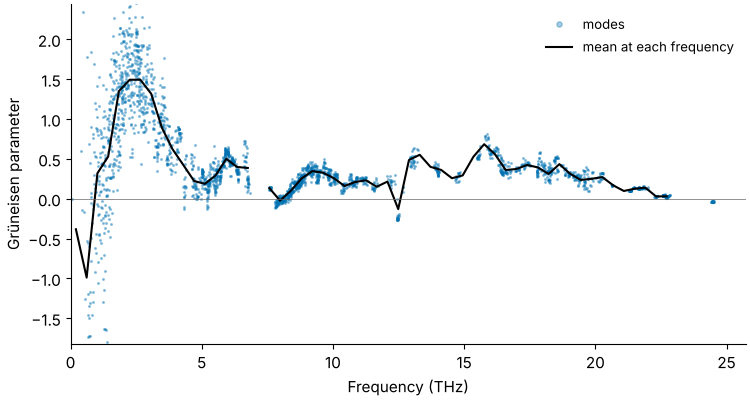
The volume Grüneisen parameters of 2,500 modes of S10 picked at random from the mesh, of which 21 lie outside the plot. A positive one softens as the crystal swells. Modes with a negative one hold 8.5% of the heat capacity at 300 K.

#### Expansion to first order

Warming at a fixed cell builds up a thermal pressure, positive in compression, whose slope with temperature is Σ c·γᵢ/V over the modes, where c is a mode's heat capacity. Letting the cell yield turns that into α = S·Σ c·γ/V. At 300 K, Cv = 2.4380 k per atom and V = 15.299 Å³ per atom, so Cv/V = 2.2001 MPa/K.

| Direction | γ, weighted by heat capacity | Thermal pressure's slope (MPa/K) | α (10⁻⁶/K) |
| --- | --- | --- | --- |
| xx | 0.453 | 0.996 | −0.64 |
| yy | 0.688 | 1.515 | 39.33 |
| zz | 0.415 | 0.913 | 26.12 |
| yz | 0.092 | 0.202 | 15.02 |
| xz | −0.009 | −0.019 | −15.30 |
| xy | 0.126 | 0.276 | 114.76 |

The first three add up to a volume coefficient of 64.8×10⁻⁶/K, and the shears are engineering strains. The tensor's principal values are −43.0, 27.7, 80.2×10⁻⁶/K. Zero-point motion alone swells the static cell by 0.76% in volume. The heat capacity at constant pressure adds T·V·α·C·α, which is 0.0392 k per atom at 300 K.

| T (K) | γ = αBV/Cv | α along a (10⁻⁶/K) | along b | along c | α volume | Volume over the static one (%) | Cp (J/(K mol of atoms)) |
| --- | --- | --- | --- | --- | --- | --- | --- |
| 30 | 1.234 | −3.17 | 41.08 | 5.92 | 21.46 | 0.784 | 3.156 |
| 40 | 1.185 | −3.11 | 49.55 | 8.52 | 29.46 | 0.810 | 4.515 |
| 50 | 1.121 | −2.93 | 55.08 | 10.59 | 35.44 | 0.843 | 5.744 |
| 75 | 0.964 | −2.61 | 62.84 | 14.14 | 44.98 | 0.944 | 8.492 |
| 100 | 0.848 | −2.43 | 66.94 | 16.33 | 50.62 | 1.064 | 10.875 |
| 125 | 0.770 | −2.25 | 69.51 | 17.81 | 54.40 | 1.196 | 12.898 |
| 150 | 0.715 | −2.04 | 71.28 | 18.85 | 57.15 | 1.336 | 14.604 |
| 200 | 0.645 | −1.57 | 73.51 | 20.20 | 60.88 | 1.631 | 17.272 |
| 250 | 0.604 | −1.14 | 74.79 | 21.00 | 63.24 | 1.942 | 19.197 |
| 300 | 0.579 | −0.80 | 75.58 | 21.51 | 64.81 | 2.262 | 20.596 |
| 350 | 0.561 | −0.53 | 76.10 | 21.85 | 65.89 | 2.589 | 21.628 |
| 400 | 0.550 | −0.33 | 76.45 | 22.09 | 66.67 | 2.921 | 22.405 |

Under 30 K the mesh is too coarse for the few modes that count. By 450 K the strain from warming has passed 1.7% in the mean or 3% in one direction, and a theory of first order gives no value.

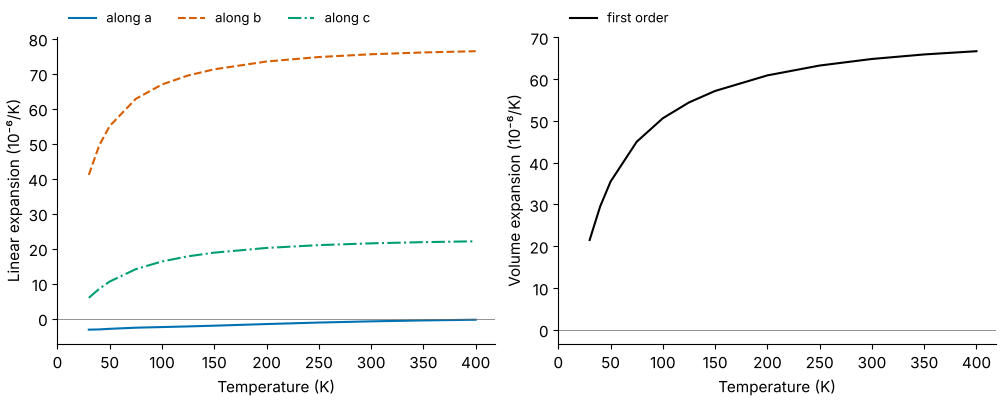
The coefficients of thermal expansion of S10, along the conventional cell's axes to first order (left) and of its volume (right). The first-order curves end before the strain from warming passes 1.7% in the mean or 3% in one direction.

#### The quasi-harmonic approximation over volume

At each of these volumes the cell's shape and the atoms were relaxed in the static potential, and the phonons were calculated again. Energies are in meV per atom, the static one being measured from the static minimum.

| Change (%) | Volume (Å³/atom) | Static energy | Static pressure (GPa) | Lowest mode (THz) | Mean (THz) | Phonons' free energy at 0 K | 300 K | 600 K | 900 K | In the fit |
| --- | --- | --- | --- | --- | --- | --- | --- | --- | --- | --- |
| −3.5 | 14.764 | 1.21 | 0.549 | 0.16i | 9.029 | 56.01 | 13.23 | −95.21 | −241.26 | no |
| −2.0 | 14.993 | 0.39 | 0.422 | 0.07 | 9.004 | 55.85 | 12.98 | −95.67 | −241.96 | no |
| −1.0 | 15.146 | 0.10 | 0.204 | 0.04 | 8.979 | 55.70 | 12.59 | −96.40 | −243.04 | no |
| 0.0 | 15.299 | 0.00 | 0.000 | 0.05 | 8.956 | 55.56 | 12.19 | −97.16 | −244.16 | no |
| 1.0 | 15.452 | 0.09 | −0.188 | 0.01 | 8.934 | 55.42 | 11.77 | −97.95 | −245.33 | no |
| 2.0 | 15.605 | 0.35 | −0.363 | 0.07i | 8.913 | 55.29 | 11.37 | −98.70 | −246.45 | no |
| 3.5 | 15.835 | 1.05 | −0.610 | 0.09i | 8.883 | 55.11 | 10.76 | −99.86 | −248.17 | no |
| 5.0 | 16.064 | 2.09 | −0.841 | 0.15i | 8.854 | 54.93 | 10.15 | −101.04 | −249.91 | no |
| 7.0 | 16.370 | 3.98 | −1.128 | 0.18i | 8.817 | 54.69 | 9.30 | −102.65 | −252.30 | no |
| 9.5 | 16.752 | 7.07 | −1.457 | 0.20i | 8.777 | 54.45 | 8.46 | −104.24 | −254.68 | no |

Modes that are imaginary or under 0.1 THz are left out of the sums, and take their entropy with them. So the fit uses the longest run of volumes round the static one in which a real lowest mode keeps a third of its frequency, the share that is left out changes by under 0.05%, the cell relaxed, and the results lie on smooth curves.

Fewer than five volumes remain, or the least free energy lies outside them even at 0 K, so this route gives no value.

#### Error bars

The first-order calculation was repeated with a supercell of 1120 atoms, a mesh of 6×6×6 and strains of ±1.0%. Its lowest mode is 0.23i THz. At 300 K the two runs give the following.

| Run | α along a (10⁻⁶/K) | along b | along c | α volume | γ = αBV/Cv | Static B (GPa) | Cp (J/(K mol of atoms)) | Entropy (J/(K mol of atoms)) |
| --- | --- | --- | --- | --- | --- | --- | --- | --- |
| Main | −0.80 | 75.58 | 21.51 | 64.81 | 0.58 | 19.64 | 20.60 | 26.81 |
| Repeated | −0.53 | 76.06 | 22.01 | 63.74 | 0.57 | 19.61 | 20.59 | 26.81 |

| Value | Source | Arithmetic | Change |
| --- | --- | --- | --- |
| Volume expansion, first order (10⁻⁶/K) | supercell, mesh and strain | 63.74 − 64.81 | −1.07 |
| Grüneisen parameter, αBV/Cv | supercell, mesh and strain | 0.57 − 0.58 | −0.01 |
| Cp (J/(K mol of atoms)) | supercell, mesh and strain | 20.59 − 20.60 | −0.01 |
| Cp (J/(K mol of atoms)) | the expansion's bar | 2 × 1.07/150.89 × 0.33, which is Cp − Cv; 150.89 is the sum of the principal expansions without their signs | 0.00 |
| Vibrational entropy (J/(K mol of atoms)) | supercell, mesh and strain | 26.81 − 26.81 | 0.00 |
| Static bulk modulus (GPa) | supercell, mesh and strain | 19.61 − 19.64 | −0.03 |

A value's bar is the root of the sum of the squares of its changes, and at least one in the last place that is printed.

### The polymorph's values

| At 300 K | Value | Error bar | The bar covers |
| --- | --- | --- | --- |
| Volume expansion, first order (10⁻⁶/K) | 64.8 | ±1.1 | supercell, mesh and strain |
| Grüneisen parameter, αBV/Cv | 0.58 | ±0.01 | supercell, mesh and strain |
| Cp (J/(K mol of atoms)) | 20.60 | ±0.01 | supercell, mesh and strain; the expansion's bar |
| Vibrational entropy (J/(K mol of atoms)) | 26.81 | ±0.01 | supercell, mesh and strain |
| Static bulk modulus (GPa) | 19.6 | ±0.1 | supercell, mesh and strain |
| Cp (J/(g K)) | 0.472 | ±0.001 | supercell, mesh and strain; the expansion's bar |
| Debye temperature of the hot limit, from the mean square frequency (K) | 683 | not calculated | nothing |

The linear expansion of S10 at 300 K, to first order and in 10⁻⁶/K, is:

| Run | Along a | Along b | Along c | Least principal value | Middle | Greatest |
| --- | --- | --- | --- | --- | --- | --- |
| Main | −0.8 | 75.6 | 21.5 | −43.0 | 27.7 | 80.2 |
| Repeated with other settings | −0.5 | 76.1 | 22.0 | −42.1 | 25.0 | 80.8 |

As a test, six supercells were drawn from the harmonic phonons' own distribution of displacements, with zero-point motion. This is the rms force that the harmonic constants miss in them, as a share of the whole, at the first of 100, 300 and 600 K where it passes 40%. The test's supercell is smaller than the phonons', and has harmonic constants of its own. A large share need not shift an element's mean frequency much.

| T (K) | All atoms of S10 | F | Ge | Sb | Bi |
| --- | --- | --- | --- | --- | --- |
| 300 | 40% | 44% | 36% | 30% | 37% |
| 600 | 54% | 61% | 42% | 41% | 47% |

No bar covers anharmonicity beyond the quasi-harmonic level or the functional's error. For S10 the route over volume gave too little to compare with, so the expansion's bar lacks the two theories' difference, which may be its largest part. With the force constants interpolated between the supercell's own wave vectors, S10 has imaginary modes down to 0.21i THz, which are left out of any sum that meets them. At q = (0, 0, 1/6) in the conventional cell's reciprocal axes, interpolation gives 0.21i THz, and a supercell that holds that wave vector gives 0.19 THz. So that mode is an artefact of the interpolation. In S10 54% of the rms force at 600 K isn't harmonic, so its values at that temperature and above are rough. For F in S10 44% of the rms force isn't harmonic at 300 K, so that element's motion is rough from there. No separate long-range electric term is added to the phonons, so the splitting of longitudinal from transverse optical modes is missing at Γ and rough near it. Values above room temperature assume that the phase survives.

## Thermal conductivity of the lattice of polymorph S10

The phonons here are calculated in the learned interatomic potential that was used for the structure search.

Phonons carry heat in two ways. Each mode travels as a particle until it is scattered, which gives κ = Σ c·v·v·τ/V from its heat capacity c, group velocity v and lifetime τ. Where branches lie closer together than their widths, heat also passes between them like a wave. That second part, the coherence, comes from the terms of the Green–Kubo formula that join two different branches at one wave vector, each weighted by a Lorentzian of their difference in frequency with the sum of their widths. It is negligible in simple crystals, but its share grows with temperature, and it can dominate in large or soft cells. Both need the modes' widths, and so the cubic part of the energy.

### Polymorph S10

The structure (40 atoms in the primitive cell) is at rest in the potential, and its harmonic constants come from a supercell of 2840 atoms.

#### How anharmonic it is

Six supercells were drawn at each temperature from the harmonic phonons' own distribution of displacements, with zero-point motion and without modes under 0.3 THz. The measure is the rms of the force that the harmonic constants miss, over the rms of the whole force. The test's supercell is smaller than the phonons', and has harmonic constants of its own. Perturbation theory is taken here to be rough where that passes 0.4.

| T (K) | All atoms | F | Ge | Sb | Bi |
| --- | --- | --- | --- | --- | --- |
| 100 | 0.231 | 0.238 | 0.227 | 0.218 | 0.241 |
| 300 | 0.395 | 0.443 | 0.357 | 0.299 | 0.367 |
| 600 | 0.544 | 0.610 | 0.416 | 0.411 | 0.467 |

#### Third-order force constants

Each atom of the primitive cell was moved by ±0.03 Å along each axis, together with each atom within 5.68 Å of it, in a supercell of 160 atoms. That took 73,512 supercells. From the force F on a third atom, Φ = −[F(+,+) − F(+,−) − F(−,+) + F(−,−)]/(4h²), where h is the step. The constants were kept for the 50,668 ordered sets of three atoms, the first in the primitive cell, that all lie within that range of one another. They should not depend on the order of the three, and averaging over the orders changed them by 0.25%. They should also sum to zero over any one atom, since moving the whole crystal costs nothing. The cut-off breaks that rule slightly, and restoring it changed them by 0.72%.

#### Widths

A mode decays into two others, or merges with one, at a rate given by the golden rule, and its width is that rate over 2π. The sum runs over a mesh of 125 wave vectors, of which 63 are distinct, with tetrahedra for the conservation of energy. Natural isotopes add a width that doesn't depend on temperature. Widths here are full widths in THz, and a lifetime is τ = 1/(2π × width). These are the optical modes at Γ. The rule fails for a mode that is wider than its frequency, and overstates the isotopes' width in a flat branch. No separate long-range electric term is added to the phonons, so the splitting of longitudinal from transverse optical modes is missing at Γ and rough near it.

| Mode | THz | Width at 100 K | 300 K | 600 K | From isotopes | Lifetime at 300 K (ps) |
| --- | --- | --- | --- | --- | --- | --- |
| 4 | 0.84 | 0.0573 | 0.1827 | 0.3682 | 0.0000 | 0.871 |
| 5 | 1.16 | 0.0397 | 0.1273 | 0.2567 | 0.0000 | 1.25 |
| 6 | 1.19 | 0.0424 | 0.1353 | 0.2729 | 0.0000 | 1.18 |
| 7 | 1.26 | 0.0452 | 0.1450 | 0.2925 | 0.0001 | 1.10 |
| 8 | 1.44 | 0.0556 | 0.1752 | 0.3525 | 0.0000 | 0.908 |
| 9 | 1.59 | 0.0571 | 0.1806 | 0.3639 | 0.0001 | 0.881 |
| 10 | 1.61 | 0.0436 | 0.1399 | 0.2823 | 0.0000 | 1.14 |
| 11 | 1.66 | 0.0475 | 0.1509 | 0.3042 | 0.0001 | 1.05 |
| 12 | 1.73 | 0.0638 | 0.2049 | 0.4140 | 0.0001 | 0.776 |
| 13 | 1.82 | 0.0624 | 0.2017 | 0.4079 | 0.0000 | 0.789 |
| 14 | 1.92 | 0.0501 | 0.1604 | 0.3242 | 0.0002 | 0.991 |
| 15 | 1.96 | 0.0619 | 0.1985 | 0.4012 | 0.0002 | 0.801 |
| 16 | 2.02 | 0.0700 | 0.2213 | 0.4458 | 0.0001 | 0.719 |
| 17 | 2.06 | 0.0436 | 0.1414 | 0.2862 | 0.0000 | 1.13 |
| 18 | 2.13 | 0.0553 | 0.1808 | 0.3664 | 0.0000 | 0.880 |
| 19 | 2.26 | 0.0694 | 0.2204 | 0.4445 | 0.0001 | 0.722 |
| 20 | 2.35 | 0.0669 | 0.2127 | 0.4293 | 0.0001 | 0.748 |
| 21 | 2.43 | 0.0585 | 0.1907 | 0.3867 | 0.0001 | 0.834 |
| 22 | 2.49 | 0.0952 | 0.2955 | 0.5945 | 0.0001 | 0.538 |
| 23 | 2.53 | 0.0616 | 0.2003 | 0.4055 | 0.0000 | 0.794 |
| 24 | 2.69 | 0.0993 | 0.3093 | 0.6226 | 0.0000 | 0.514 |
| 25 | 2.70 | 0.0703 | 0.2278 | 0.4611 | 0.0000 | 0.698 |
| 26 | 2.72 | 0.0804 | 0.2574 | 0.5202 | 0.0000 | 0.618 |
| 27 | 2.81 | 0.0807 | 0.2608 | 0.5275 | 0.0001 | 0.610 |
| 28 | 2.91 | 0.0824 | 0.2698 | 0.5466 | 0.0001 | 0.590 |
| 29 | 3.08 | 0.0688 | 0.2373 | 0.4890 | 0.0000 | 0.671 |
| 30 | 3.19 | 0.1125 | 0.3523 | 0.7103 | 0.0001 | 0.452 |
| 31 | 3.26 | 0.0881 | 0.2786 | 0.5624 | 0.0000 | 0.571 |
| 32 | 3.41 | 0.1164 | 0.3669 | 0.7409 | 0.0000 | 0.434 |
| 33 | 3.54 | 0.0974 | 0.3107 | 0.6281 | 0.0000 | 0.512 |
| 34 | 3.68 | 0.0844 | 0.2710 | 0.5485 | 0.0001 | 0.587 |
| 35 | 3.81 | 0.0752 | 0.2505 | 0.5122 | 0.0006 | 0.634 |
| 36 | 4.07 | 0.1038 | 0.3266 | 0.6616 | 0.0005 | 0.487 |
| 37 | 4.25 | 0.1622 | 0.5064 | 1.0240 | 0.0000 | 0.314 |
| 38 | 4.51 | 0.0530 | 0.1736 | 0.3532 | 0.0000 | 0.917 |
| 39 | 4.77 | 0.1076 | 0.3644 | 0.7450 | 0.0000 | 0.437 |
| 40 | 4.98 | 0.1008 | 0.3275 | 0.6688 | 0.0001 | 0.486 |
| 41 | 5.04 | 0.0556 | 0.1686 | 0.3392 | 0.0000 | 0.944 |
| 42 | 5.19 | 0.0798 | 0.2480 | 0.5003 | 0.0001 | 0.642 |
| 43 | 5.31 | 0.0928 | 0.3029 | 0.6205 | 0.0006 | 0.524 |
| 44 | 5.34 | 0.0676 | 0.2190 | 0.4464 | 0.0000 | 0.727 |
| 45 | 5.48 | 0.0726 | 0.2205 | 0.4450 | 0.0000 | 0.722 |
| 46 | 5.54 | 0.0504 | 0.1586 | 0.3213 | 0.0000 | 1.00 |
| 47 | 5.68 | 0.0687 | 0.2123 | 0.4289 | 0.0000 | 0.750 |
| 48 | 5.87 | 0.0680 | 0.2185 | 0.4448 | 0.0000 | 0.728 |
| 49 | 5.92 | 0.0747 | 0.2343 | 0.4768 | 0.0002 | 0.679 |
| 50 | 6.01 | 0.0697 | 0.2378 | 0.4879 | 0.0002 | 0.669 |
| 51 | 6.08 | 0.0905 | 0.3082 | 0.6309 | 0.0000 | 0.516 |
| 52 | 6.24 | 0.1034 | 0.3377 | 0.6884 | 0.0000 | 0.471 |
| 53 | 6.34 | 0.0903 | 0.2980 | 0.6074 | 0.0000 | 0.534 |
| 54 | 6.63 | 0.1639 | 0.5354 | 1.0912 | 0.0001 | 0.297 |
| 55 | 6.75 | 0.0987 | 0.3252 | 0.6629 | 0.0038 | 0.484 |
| 56 | 7.56 | 0.0798 | 0.2452 | 0.4961 | 0.0000 | 0.649 |
| 57 | 7.79 | 0.0539 | 0.1704 | 0.3461 | 0.0000 | 0.934 |
| 58 | 7.89 | 0.0563 | 0.1650 | 0.3327 | 0.0000 | 0.964 |
| 59 | 7.96 | 0.0519 | 0.1497 | 0.3008 | 0.0003 | 1.06 |
| 60 | 8.00 | 0.0502 | 0.1562 | 0.3188 | 0.0002 | 1.02 |
| 61 | 8.12 | 0.0440 | 0.1295 | 0.2621 | 0.0006 | 1.22 |
| 62 | 8.14 | 0.0637 | 0.1867 | 0.3752 | 0.0003 | 0.851 |
| 63 | 8.23 | 0.0468 | 0.1302 | 0.2596 | 0.0000 | 1.22 |
| 64 | 8.37 | 0.0422 | 0.1203 | 0.2419 | 0.0009 | 1.31 |
| 65 | 8.43 | 0.0718 | 0.2053 | 0.4117 | 0.0008 | 0.772 |
| 66 | 8.46 | 0.0328 | 0.0958 | 0.1939 | 0.0001 | 1.66 |
| 67 | 8.55 | 0.0564 | 0.1559 | 0.3109 | 0.0000 | 1.02 |
| 68 | 8.61 | 0.0540 | 0.1499 | 0.2998 | 0.0002 | 1.06 |
| 69 | 8.64 | 0.1513 | 0.4321 | 0.8669 | 0.0001 | 0.368 |
| 70 | 8.77 | 0.0425 | 0.1298 | 0.2658 | 0.0010 | 1.22 |
| 71 | 8.79 | 0.0704 | 0.1921 | 0.3821 | 0.0001 | 0.828 |
| 72 | 8.86 | 0.0614 | 0.1814 | 0.3664 | 0.0007 | 0.874 |
| 73 | 8.95 | 0.1481 | 0.4336 | 0.8726 | 0.0001 | 0.367 |
| 74 | 9.16 | 0.0664 | 0.1915 | 0.3849 | 0.0010 | 0.827 |
| 75 | 9.23 | 0.0930 | 0.2574 | 0.5158 | 0.0014 | 0.615 |
| 76 | 9.33 | 0.0594 | 0.1786 | 0.3627 | 0.0001 | 0.890 |
| 77 | 9.42 | 0.0728 | 0.2131 | 0.4304 | 0.0080 | 0.720 |
| 78 | 9.59 | 0.1002 | 0.2893 | 0.5824 | 0.0000 | 0.550 |
| 79 | 9.80 | 0.0852 | 0.2402 | 0.4823 | 0.0020 | 0.657 |
| 80 | 9.86 | 0.1067 | 0.2817 | 0.5591 | 0.0000 | 0.565 |
| 81 | 9.97 | 0.0869 | 0.2577 | 0.5212 | 0.0000 | 0.618 |
| 82 | 10.08 | 0.0699 | 0.2414 | 0.5007 | 0.0060 | 0.643 |
| 83 | 10.32 | 0.1252 | 0.3671 | 0.7410 | 0.0004 | 0.433 |
| 84 | 10.63 | 0.1149 | 0.3747 | 0.7681 | 0.0122 | 0.411 |
| 85 | 10.71 | 0.1152 | 0.3232 | 0.6474 | 0.0096 | 0.478 |
| 86 | 10.84 | 0.1118 | 0.3655 | 0.7524 | 0.0076 | 0.427 |
| 87 | 11.06 | 0.1901 | 0.5118 | 1.0201 | 0.0006 | 0.311 |
| 88 | 11.48 | 0.4507 | 1.0359 | 2.0122 | 0.0000 | 0.154 |
| 89 | 12.02 | 0.2593 | 0.6246 | 1.2219 | 0.0000 | 0.255 |
| 90 | 12.48 | 0.1860 | 0.4338 | 0.8403 | 0.0000 | 0.367 |
| 91 | 12.96 | 0.2635 | 0.6187 | 1.2043 | 0.0000 | 0.257 |
| 92 | 13.87 | 0.3375 | 0.8714 | 1.7291 | 0.0001 | 0.183 |
| 93 | 13.96 | 0.2126 | 0.5817 | 1.1661 | 0.0000 | 0.274 |
| 94 | 14.64 | 0.2396 | 0.6249 | 1.2461 | 0.0000 | 0.255 |
| 95 | 15.51 | 0.0850 | 0.2430 | 0.4935 | 0.0002 | 0.654 |
| 96 | 15.85 | 0.1327 | 0.3374 | 0.6670 | 0.0017 | 0.469 |
| 97 | 16.07 | 0.2012 | 0.4379 | 0.8418 | 0.0014 | 0.362 |
| 98 | 16.45 | 0.0985 | 0.2802 | 0.5647 | 0.0033 | 0.561 |
| 99 | 16.56 | 0.2427 | 0.5787 | 1.1263 | 0.0787 | 0.242 |
| 100 | 17.12 | 0.1718 | 0.4093 | 0.7949 | 0.0005 | 0.388 |
| 101 | 17.57 | 0.1528 | 0.3522 | 0.6796 | 0.0000 | 0.452 |
| 102 | 17.81 | 0.1147 | 0.2662 | 0.5134 | 0.0082 | 0.580 |
| 103 | 17.89 | 0.1118 | 0.2618 | 0.5056 | 0.0000 | 0.608 |
| 104 | 18.12 | 0.1017 | 0.2228 | 0.4251 | 0.0019 | 0.708 |
| 105 | 18.20 | 0.1606 | 0.3651 | 0.7002 | 0.0077 | 0.427 |
| 106 | 18.43 | 0.0733 | 0.1652 | 0.3177 | 0.0010 | 0.958 |
| 107 | 18.88 | 0.1306 | 0.2787 | 0.5286 | 0.0025 | 0.566 |
| 108 | 19.10 | 0.0787 | 0.1662 | 0.3144 | 0.0004 | 0.955 |
| 109 | 19.36 | 0.0995 | 0.1998 | 0.3748 | 0.0011 | 0.792 |
| 110 | 19.61 | 0.1086 | 0.2147 | 0.4011 | 0.0026 | 0.732 |
| 111 | 19.87 | 0.1394 | 0.2603 | 0.4815 | 0.0009 | 0.609 |
| 112 | 20.65 | 0.0316 | 0.0879 | 0.1753 | 0.0000 | 1.81 |
| 113 | 21.28 | 0.0242 | 0.0494 | 0.0923 | 0.0015 | 3.13 |
| 114 | 21.43 | 0.0303 | 0.0565 | 0.1036 | 0.0040 | 2.63 |
| 115 | 21.64 | 0.0418 | 0.0759 | 0.1383 | 0.0105 | 1.84 |
| 116 | 21.74 | 0.0335 | 0.0625 | 0.1144 | 0.0000 | 2.55 |
| 117 | 22.25 | 0.0608 | 0.1014 | 0.1810 | 0.0000 | 1.57 |
| 118 | 22.61 | 0.0703 | 0.1274 | 0.2314 | 0.0267 | 1.03 |
| 119 | 22.67 | 0.0385 | 0.0842 | 0.1607 | 0.0109 | 1.67 |
| 120 | 24.41 | 0.0333 | 0.0653 | 0.1201 | 0.0000 | 2.44 |

Over the whole mesh at 300 K, with the branches numbered by frequency and the means weighted by heat capacity:

| Branch | Mean THz | Heat capacity (kJ/(m³ K)) | Mean speed (km/s) | Mean width (THz) | Particle conductivity (mW/(m K)) |
| --- | --- | --- | --- | --- | --- |
| 1 | 0.59 | 22.0 | 0.965 | 0.0935 | 27.0 |
| 2 | 0.75 | 22.4 | 0.943 | 0.0898 | 28.4 |
| 3 | 0.91 | 22.3 | 0.866 | 0.1181 | 14.3 |
| 4 | 1.04 | 22.5 | 0.705 | 0.1241 | 7.0 |
| 5 | 1.17 | 22.5 | 0.489 | 0.1296 | 2.9 |
| 6 | 1.28 | 22.5 | 0.451 | 0.1455 | 2.3 |
| 7 | 1.38 | 22.5 | 0.452 | 0.1474 | 2.0 |
| 8 | 1.47 | 22.5 | 0.475 | 0.1502 | 2.3 |
| 9 | 1.55 | 22.4 | 0.425 | 0.1652 | 1.8 |
| 10 | 1.63 | 22.4 | 0.389 | 0.1628 | 1.3 |
| 11 | 1.71 | 22.4 | 0.324 | 0.1710 | 0.9 |
| 12 | 1.78 | 22.4 | 0.357 | 0.1770 | 1.1 |
| 13 | 1.87 | 22.4 | 0.327 | 0.1753 | 0.9 |
| 14 | 1.93 | 22.4 | 0.310 | 0.1814 | 0.8 |
| 15 | 1.99 | 22.4 | 0.289 | 0.1846 | 0.7 |
| 16 | 2.05 | 22.4 | 0.306 | 0.1871 | 0.7 |
| 17 | 2.13 | 22.3 | 0.295 | 0.1932 | 0.6 |
| 18 | 2.19 | 22.3 | 0.328 | 0.2084 | 0.7 |
| 19 | 2.29 | 22.3 | 0.329 | 0.2380 | 0.6 |
| 20 | 2.36 | 22.3 | 0.358 | 0.2296 | 0.8 |
| 21 | 2.45 | 22.3 | 0.294 | 0.2326 | 0.6 |
| 22 | 2.52 | 22.3 | 0.279 | 0.2338 | 0.5 |
| 23 | 2.59 | 22.2 | 0.257 | 0.2404 | 0.4 |
| 24 | 2.67 | 22.2 | 0.295 | 0.2486 | 0.5 |
| 25 | 2.76 | 22.2 | 0.250 | 0.2521 | 0.4 |
| 26 | 2.82 | 22.2 | 0.276 | 0.2449 | 0.5 |
| 27 | 2.89 | 22.2 | 0.302 | 0.2595 | 0.5 |
| 28 | 2.96 | 22.1 | 0.307 | 0.2716 | 0.5 |
| 29 | 3.09 | 22.1 | 0.224 | 0.2714 | 0.3 |
| 30 | 3.18 | 22.1 | 0.285 | 0.2913 | 0.4 |
| 31 | 3.32 | 22.0 | 0.230 | 0.3013 | 0.2 |
| 32 | 3.45 | 22.0 | 0.306 | 0.3212 | 0.4 |
| 33 | 3.55 | 22.0 | 0.292 | 0.3247 | 0.4 |
| 34 | 3.72 | 21.9 | 0.300 | 0.3059 | 0.4 |
| 35 | 3.84 | 21.9 | 0.248 | 0.2943 | 0.4 |
| 36 | 4.09 | 21.8 | 0.356 | 0.3770 | 0.5 |
| 37 | 4.34 | 21.7 | 0.329 | 0.3250 | 0.5 |
| 38 | 4.65 | 21.5 | 0.381 | 0.2730 | 0.8 |
| 39 | 4.85 | 21.5 | 0.377 | 0.2837 | 0.7 |
| 40 | 5.01 | 21.4 | 0.137 | 0.1852 | 0.2 |
| 41 | 5.13 | 21.3 | 0.350 | 0.3259 | 0.5 |
| 42 | 5.23 | 21.3 | 0.135 | 0.3019 | 0.1 |
| 43 | 5.29 | 21.3 | 0.199 | 0.3069 | 0.2 |
| 44 | 5.43 | 21.2 | 0.246 | 0.2386 | 0.3 |
| 45 | 5.50 | 21.2 | 0.147 | 0.1803 | 0.2 |
| 46 | 5.58 | 21.1 | 0.198 | 0.2111 | 0.3 |
| 47 | 5.71 | 21.1 | 0.155 | 0.2126 | 0.1 |
| 48 | 5.82 | 21.0 | 0.213 | 0.2225 | 0.3 |
| 49 | 5.90 | 21.0 | 0.124 | 0.2301 | 0.1 |
| 50 | 6.01 | 20.9 | 0.116 | 0.2232 | 0.1 |
| 51 | 6.10 | 20.9 | 0.132 | 0.2774 | 0.1 |
| 52 | 6.18 | 20.8 | 0.172 | 0.2987 | 0.1 |
| 53 | 6.35 | 20.7 | 0.184 | 0.3301 | 0.1 |
| 54 | 6.64 | 20.6 | 0.203 | 0.4862 | 0.1 |
| 55 | 6.75 | 20.5 | 0.146 | 0.3672 | 0.1 |
| 56 | 7.60 | 20.0 | 0.119 | 0.2454 | 0.1 |
| 57 | 7.83 | 19.8 | 0.178 | 0.1497 | 0.3 |
| 58 | 7.91 | 19.8 | 0.146 | 0.1544 | 0.2 |
| 59 | 7.97 | 19.7 | 0.166 | 0.1564 | 0.2 |
| 60 | 8.06 | 19.7 | 0.141 | 0.1434 | 0.2 |
| 61 | 8.13 | 19.6 | 0.157 | 0.1457 | 0.2 |
| 62 | 8.21 | 19.6 | 0.162 | 0.1476 | 0.3 |
| 63 | 8.29 | 19.5 | 0.176 | 0.1412 | 0.3 |
| 64 | 8.36 | 19.5 | 0.167 | 0.1449 | 0.3 |
| 65 | 8.42 | 19.4 | 0.203 | 0.1416 | 0.4 |
| 66 | 8.51 | 19.4 | 0.179 | 0.1480 | 0.3 |
| 67 | 8.59 | 19.3 | 0.196 | 0.2116 | 0.2 |
| 68 | 8.67 | 19.3 | 0.167 | 0.2531 | 0.2 |
| 69 | 8.72 | 19.2 | 0.189 | 0.2113 | 0.2 |
| 70 | 8.78 | 19.2 | 0.175 | 0.2091 | 0.2 |
| 71 | 8.85 | 19.1 | 0.201 | 0.1930 | 0.3 |
| 72 | 8.94 | 19.1 | 0.233 | 0.3021 | 0.2 |
| 73 | 9.04 | 19.0 | 0.232 | 0.2698 | 0.3 |
| 74 | 9.14 | 18.9 | 0.231 | 0.2087 | 0.3 |
| 75 | 9.23 | 18.9 | 0.236 | 0.2088 | 0.3 |
| 76 | 9.37 | 18.8 | 0.184 | 0.2191 | 0.2 |
| 77 | 9.46 | 18.7 | 0.197 | 0.2214 | 0.2 |
| 78 | 9.67 | 18.6 | 0.266 | 0.3372 | 0.3 |
| 79 | 9.81 | 18.5 | 0.171 | 0.2743 | 0.1 |
| 80 | 9.89 | 18.4 | 0.148 | 0.2678 | 0.1 |
| 81 | 10.05 | 18.3 | 0.235 | 0.2593 | 0.3 |
| 82 | 10.14 | 18.2 | 0.208 | 0.2785 | 0.2 |
| 83 | 10.41 | 18.0 | 0.350 | 0.3280 | 0.5 |
| 84 | 10.68 | 17.8 | 0.174 | 0.3285 | 0.1 |
| 85 | 10.77 | 17.7 | 0.170 | 0.4695 | 0.1 |
| 86 | 10.88 | 17.6 | 0.317 | 0.4451 | 0.3 |
| 87 | 11.16 | 17.4 | 0.580 | 0.4315 | 0.9 |
| 88 | 11.58 | 17.1 | 0.361 | 0.6746 | 0.2 |
| 89 | 12.26 | 16.5 | 0.640 | 0.5320 | 1.0 |
| 90 | 12.48 | 16.4 | 0.251 | 0.4482 | 0.4 |
| 91 | 13.03 | 15.9 | 0.599 | 0.6219 | 0.8 |
| 92 | 13.90 | 15.2 | 0.175 | 0.7629 | 0.0 |
| 93 | 13.98 | 15.1 | 0.178 | 0.6177 | 0.1 |
| 94 | 14.75 | 14.5 | 0.313 | 0.7327 | 0.1 |
| 95 | 15.54 | 13.8 | 0.226 | 0.2499 | 0.2 |
| 96 | 15.88 | 13.5 | 0.368 | 0.3027 | 0.4 |
| 97 | 16.13 | 13.3 | 0.724 | 0.4872 | 0.9 |
| 98 | 16.43 | 13.1 | 0.328 | 0.3887 | 0.3 |
| 99 | 16.59 | 12.9 | 0.311 | 0.6496 | 0.2 |
| 100 | 16.91 | 12.7 | 0.995 | 0.3839 | 2.8 |
| 101 | 17.20 | 12.4 | 1.167 | 0.3193 | 3.3 |
| 102 | 17.81 | 11.9 | 0.173 | 0.3306 | 0.1 |
| 103 | 18.06 | 11.7 | 0.363 | 0.2537 | 0.5 |
| 104 | 18.22 | 11.6 | 0.304 | 0.2855 | 0.3 |
| 105 | 18.42 | 11.5 | 0.616 | 0.2766 | 1.0 |
| 106 | 18.75 | 11.2 | 0.922 | 0.2485 | 2.6 |
| 107 | 19.06 | 11.0 | 0.596 | 0.2000 | 1.4 |
| 108 | 19.32 | 10.8 | 0.581 | 0.1775 | 1.4 |
| 109 | 19.52 | 10.6 | 0.591 | 0.1996 | 1.3 |
| 110 | 19.74 | 10.4 | 0.687 | 0.2683 | 1.2 |
| 111 | 20.15 | 10.1 | 0.572 | 0.2531 | 1.1 |
| 112 | 20.65 | 9.8 | 0.044 | 0.0800 | 0.0 |
| 113 | 21.33 | 9.3 | 0.177 | 0.0656 | 0.3 |
| 114 | 21.47 | 9.2 | 0.208 | 0.0688 | 0.5 |
| 115 | 21.66 | 9.0 | 0.152 | 0.1067 | 0.1 |
| 116 | 21.84 | 8.9 | 0.440 | 0.0652 | 1.9 |
| 117 | 22.32 | 8.6 | 0.211 | 0.2365 | 0.1 |
| 118 | 22.62 | 8.4 | 0.189 | 0.1367 | 0.1 |
| 119 | 22.74 | 8.3 | 0.309 | 0.1385 | 0.6 |
| 120 | 24.47 | 7.2 | 0.184 | 0.5403 | 0.1 |

The heat capacity comes to 2.20 MJ/(m³ K), and the last column to 0.142 W/(m K). The mean mode moves at 0.31 km/s and has a width of 0.26 THz, against a mean spacing between branches of 24.56/120 = 0.20 THz. Weighted by the particle conductivity, the median speed is 1.17 km/s, the median lifetime 1.4 ps and the median mean free path 1.4 nm.

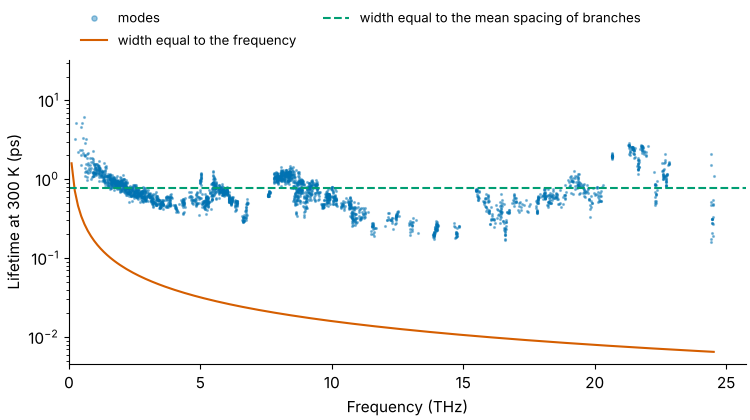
The lifetimes at 300 K of 2,500 modes of S10, picked at random from the mesh's distinct wave vectors. Modes below the dashed line overlap their neighbours, as do some above it where branches crowd. Below the solid line a mode would hardly oscillate, and none of those drawn lies there.

#### The conductivity

Conductivities are in W/(m K). x, y and z are the Cartesian axes in which the conventional cell's unit vectors are a = (1.000, −0.001, 0.000), b = (0.411, 0.912, 0.000), c = (0.324, 0.055, 0.945).

| T (K) | xx | yy | zz | yz | xz | xy | Mean as particles | Mean between branches | Mean in total | Width ÷ frequency, capped at 100%, mean by heat capacity |
| --- | --- | --- | --- | --- | --- | --- | --- | --- | --- | --- |
| 50 | 0.851 | 0.794 | 0.670 | −0.067 | 0.145 | −0.139 | 0.707 | 0.064 | 0.772 | 1.4% |
| 100 | 0.531 | 0.496 | 0.441 | −0.025 | 0.072 | −0.077 | 0.343 | 0.147 | 0.489 | 2.4% |
| 150 | 0.482 | 0.449 | 0.417 | −0.012 | 0.053 | −0.064 | 0.239 | 0.211 | 0.449 | 3.3% |
| 200 | 0.483 | 0.446 | 0.428 | −0.004 | 0.044 | −0.059 | 0.191 | 0.261 | 0.452 | 4.1% |
| 300 | 0.503 | 0.465 | 0.463 | 0.004 | 0.034 | −0.055 | 0.142 | 0.335 | 0.477 | 5.6% |
| 400 | 0.517 | 0.486 | 0.493 | 0.009 | 0.028 | −0.053 | 0.114 | 0.385 | 0.499 | 7.2% |
| 500 | 0.527 | 0.505 | 0.517 | 0.012 | 0.025 | −0.052 | 0.095 | 0.421 | 0.516 | 8.8% |
| 600 | 0.536 | 0.522 | 0.537 | 0.014 | 0.022 | −0.050 | 0.081 | 0.451 | 0.532 | 10.4% |
| 750 | 0.548 | 0.546 | 0.563 | 0.017 | 0.019 | −0.048 | 0.066 | 0.486 | 0.552 | 12.9% |
| 900 | 0.560 | 0.569 | 0.586 | 0.019 | 0.017 | −0.046 | 0.056 | 0.515 | 0.571 | 15.3% |

At 300 K the principal values are 0.413, 0.468 and 0.550, and the terms between branches give 70% of the mean. From 300 to 600 K the mean goes as T to the power 0.16, where particles with a classical heat capacity would give −1. The value at 50 K hangs on few modes, and is the least sure.

With the heat capacity C, the mean conductivity gives the diffusivity κ/C, which sets how fast a change of temperature spreads, and the effusivity √(κC), which sets how much heat a surface takes up.

| T (K) | κ (W/(m K)) | C (MJ/(m³ K)) | Diffusivity (mm²/s) | Effusivity (W √s/(m² K)) |
| --- | --- | --- | --- | --- |
| 100 | 0.489 | 1.17 | 0.418 | 760 |
| 300 | 0.477 | 2.20 | 0.217 | 1020 |
| 600 | 0.532 | 2.55 | 0.209 | 1160 |

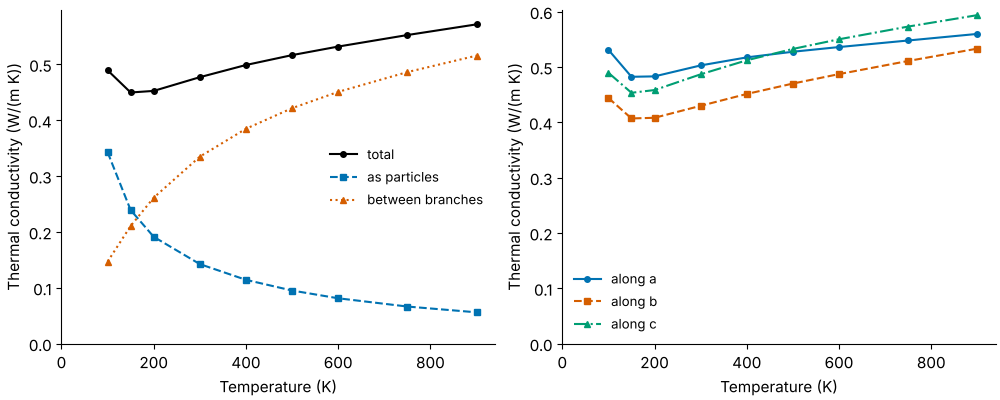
The lattice's thermal conductivity of S10, from the first run (on a mesh, with Lorentzian lines), as the mean over directions with its two parts (left), and in total along the conventional cell's axes (right).

#### Which phonons carry it

| Frequency (THz) | Particle conductivity at 300 K (mW/(m K)) |
| --- | --- |
| 0.00 to 1.23 | 80.1 |
| 1.23 to 2.46 | 17.5 |
| 2.46 to 3.68 | 5.1 |
| 3.68 to 4.91 | 3.1 |
| 4.91 to 6.14 | 2.5 |
| 6.14 to 7.37 | 0.5 |
| 7.37 to 8.59 | 2.8 |
| 8.59 to 9.82 | 2.9 |
| 9.82 to 11.05 | 1.6 |
| 11.05 to 12.28 | 1.6 |
| 12.28 to 13.50 | 1.5 |
| 13.50 to 14.73 | 0.1 |
| 14.73 to 15.96 | 0.6 |
| 15.96 to 17.19 | 4.9 |
| 17.19 to 18.41 | 4.2 |
| 18.41 to 19.64 | 7.1 |
| 19.64 to 20.87 | 2.3 |
| 20.87 to 22.10 | 2.8 |
| 22.10 to 23.32 | 0.9 |
| 23.32 to 24.55 | 0.1 |

| Mean free path up to (nm) | Share of the particle conductivity |
| --- | --- |
| 0.060 | 0.2% |
| 0.12 | 2.2% |
| 0.24 | 10.3% |
| 0.48 | 25.1% |
| 0.96 | 41.8% |
| 1.9 | 56.7% |
| 3.9 | 69.0% |
| 7.7 | 76.3% |
| 15 | 95.7% |

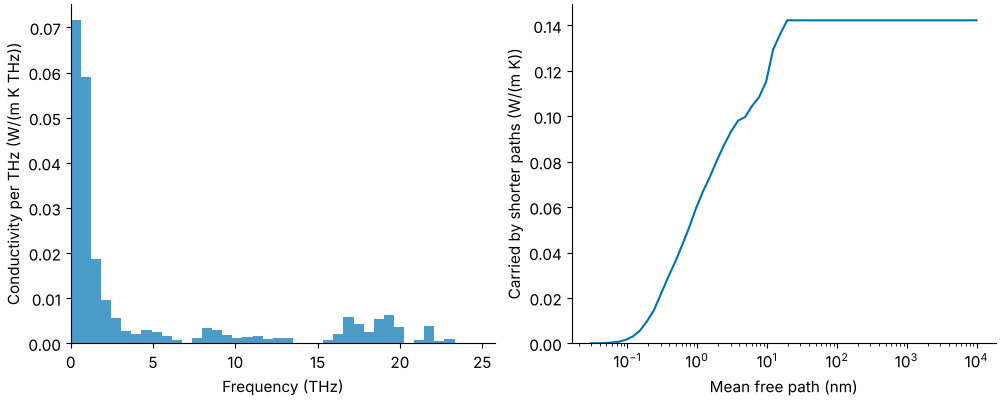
Which phonons of S10 carry the particle part of the conductivity at 300 K, by frequency (left) and accumulated over mean free path (right). Half of it comes from under 1.0 THz, and half from paths shorter than 1.4 nm.

Walls a distance L apart add a rate of about v/L to each mode. This is the mean conductivity with them, taking the terms between branches as unchanged, beside that of an isotopically pure crystal.

| T (K) | Large crystal | L = 10 nm | L = 30 nm | L = 100 nm | L = 1,000 nm | No isotopes |
| --- | --- | --- | --- | --- | --- | --- |
| 100 | 0.489 | 0.333 | 0.395 | 0.447 | 0.484 | 0.490 |
| 300 | 0.477 | 0.446 | 0.463 | 0.472 | 0.476 | 0.478 |
| 600 | 0.532 | 0.522 | 0.528 | 0.530 | 0.532 | 0.532 |

#### Convergence

At 300 K, as means over directions in W/(m K):

| Run | Wave vectors | Range of the constants (Å) | As particles | Between branches | Total |
| --- | --- | --- | --- | --- | --- |
| Main | 125 | 5.68 | 0.142 | 0.335 | 0.477 |
| Coarser mesh | 48 | 5.68 | 0.120 | 0.333 | 0.453 |
| Coarser mesh and shorter range | 48 | 4.66 | 0.129 | 0.332 | 0.461 |

The runs' differences give an error bar on the mean at 300 K. Where the finer mesh gives more, what a mesh misses is taken to go as its spacing.

| Source | Arithmetic | Change (W/(m K)) |
| --- | --- | --- |
| Mesh, carried on to an endless one | (0.477 − 0.453)/(∛(125/48) − 1) | 0.064 |
| Range of the constants | 0.461 − 0.453 | 0.008 |

The root of the sum of their squares is 0.064 W/(m K).

A finite mesh misses the longest sound waves, and relaxation times treat collisions that keep the crystal momentum as if they resisted the flow. Both tend to make the value too low, and leaving out four-phonon scattering and defects makes it too high.

### The polymorph's values

At 300 K the mean is 0.48 ± 0.06 W/(m K). That bar is the mean's alone, and covers the mesh and the range of the third-order constants, but those constants weren't tested against DFT for S10. It doesn't cover the harmonic supercell's size, four-phonon scattering, the shift of frequencies with temperature or defects, which may matter more.

At 300 K S10 conducts 0.503, 0.430 and 0.487 W/(m K) along its conventional axes a, b and c. Half of its particle part comes from mean free paths under 1.4 nm, and grains of 30 nm would bring the mean down to 0.463 W/(m K).

The formula for the coherence counts beating within one layer, chain or molecular unit as flow, even where no force joins that unit to the next. So it can overstate the conductivity across weak bonds, and with it the mean, which the bar doesn't cover. With the force constants interpolated between the supercell's own wave vectors, S10 has imaginary modes down to 0.21i THz, which are left out of any sum that meets them. At q = (0, 0, 1/6) in the conventional cell's reciprocal axes, interpolation gives 0.21i THz, and a supercell that holds that wave vector gives 0.19 THz. So that mode is an artefact of the interpolation. In S10 54% of the rms force at 600 K isn't harmonic, so its values at that temperature and above are rough. For F in S10 44% of the rms force isn't harmonic at 300 K, so that element's motion is rough from there. No separate long-range electric term is added to the phonons, so the splitting of longitudinal from transverse optical modes is missing at Γ and rough near it. The values are for a perfect crystal, and assume that the phase survives at each temperature.

The terms between branches here have Lorentzian lines, which overstate the pairs of modes that lie far apart in frequency. A rough test took the modes as damped oscillators instead, with 16 wave vectors, a small supercell and the widths found before. At 300 K it lowers the mean conductivity of S10 by 10%, or 12% in the worst direction. So the values with Lorentzians are probably too high by about that much, which their bars don't cover.

## Inelastic neutron scattering of polymorph S10

The phonons here are calculated in the learned interatomic potential that was used for the structure search.

A neutron that creates a phonon loses that phonon's energy, so the scattering at each momentum transfer Q maps the spectrum. For one mode of angular frequency ω and eigenvector e, the strength is |Σ b·exp(−Q·U·Q/2)·(Q·e)/√m|²·(n + 1)·ħ/(2ω). Σ runs over the primitive cell's N atoms, b is the natural element's coherent scattering length in pymatgen's table, U the atom's mean square displacement, m its mass and n the mode's occupation. The dynamical matrix is taken at Q with the atoms' positions in its phases, so e already holds the phase factor through which the atoms interfere. S(Q, E) is the sum of the strengths in an energy bin, averaged over the directions of Q, and divided by N and by the bin's width. Modes under 0.1 THz are left out.

### Polymorph S10

The phonons are the learned potential's, from a supercell of 2840 atoms. In each of 40 shells of Q, 0.25 1/Å thick, 100 vectors were drawn at random. The table gives S(Q, E) in thousandths of fm² per meV and atom, averaged over ranges of Q in 1/Å. Empty rows are skipped. Below the optical modes the scattering comes from few of the vectors, and is the least sure. Warming fills the low modes, but its thermal factor also weakens every one-phonon line, so the warm spectrum can lie under the cold one at high energies.

| Energy (meV) | 20 K, Q 0 to 2 | 20 K, Q 2 to 4 | 20 K, Q 4 to 6 | 20 K, Q 6 to 8 | 20 K, Q 8 to 10 | 300 K, Q 2 to 10 |
| --- | --- | --- | --- | --- | --- | --- |
| 0.0 to 2.6 | 2.7 | 31.6 | 105.3 | 148.8 | 230.1 | 473.9 |
| 2.6 to 5.3 | 7.3 | 81.9 | 222.6 | 357.4 | 471.3 | 554.2 |
| 5.3 to 7.9 | 6.9 | 83.9 | 208.9 | 348.4 | 428.3 | 338.9 |
| 7.9 to 10.6 | 6.5 | 66.7 | 165.6 | 272.8 | 360.0 | 223.0 |
| 10.6 to 13.2 | 4.5 | 50.7 | 121.5 | 199.6 | 271.8 | 141.7 |
| 13.2 to 15.8 | 2.4 | 26.8 | 66.1 | 104.2 | 141.6 | 65.6 |
| 15.8 to 18.5 | 1.1 | 10.8 | 28.4 | 45.6 | 64.5 | 27.7 |
| 18.5 to 21.1 | 1.2 | 13.0 | 34.3 | 54.0 | 70.8 | 26.6 |
| 21.1 to 23.8 | 2.8 | 27.8 | 65.3 | 112.2 | 146.0 | 45.0 |
| 23.8 to 26.4 | 2.4 | 21.8 | 54.1 | 93.6 | 127.0 | 39.1 |
| 26.4 to 29.1 | 0.8 | 7.5 | 18.4 | 32.6 | 44.0 | 16.2 |
| 29.1 to 31.7 | 0.4 | 3.1 | 7.5 | 13.7 | 18.8 | 5.6 |
| 31.7 to 34.3 | 3.4 | 16.8 | 41.7 | 72.0 | 96.3 | 20.5 |
| 34.3 to 37.0 | 4.1 | 21.0 | 50.5 | 88.9 | 123.3 | 28.6 |
| 37.0 to 39.6 | 2.3 | 11.7 | 28.3 | 51.7 | 73.1 | 18.1 |
| 39.6 to 42.3 | 2.3 | 10.6 | 26.8 | 47.4 | 67.5 | 18.2 |
| 42.3 to 44.9 | 1.2 | 6.2 | 16.8 | 29.8 | 42.1 | 11.6 |
| 44.9 to 47.5 | 0.6 | 3.4 | 8.5 | 14.0 | 21.9 | 6.2 |
| 47.5 to 50.2 | 0.4 | 1.9 | 5.0 | 9.4 | 12.1 | 3.7 |
| 50.2 to 52.8 | 0.9 | 3.2 | 9.0 | 16.2 | 22.3 | 7.3 |
| 52.8 to 55.5 | 0.3 | 1.7 | 4.6 | 7.8 | 11.0 | 3.2 |
| 55.5 to 58.1 | 0.3 | 3.7 | 8.3 | 14.7 | 21.9 | 6.0 |
| 58.1 to 60.8 | 0.0 | 0.3 | 0.7 | 0.9 | 1.6 | 0.4 |
| 60.8 to 63.4 | 0.2 | 1.4 | 3.5 | 6.1 | 8.5 | 2.1 |
| 63.4 to 66.0 | 0.3 | 2.9 | 7.9 | 13.1 | 19.3 | 4.5 |
| 66.0 to 68.7 | 0.5 | 3.9 | 9.9 | 16.2 | 24.0 | 5.6 |
| 68.7 to 71.3 | 0.4 | 2.3 | 6.4 | 9.9 | 15.2 | 3.5 |
| 71.3 to 74.0 | 0.4 | 1.9 | 4.7 | 7.8 | 11.7 | 2.8 |
| 74.0 to 76.6 | 0.8 | 3.3 | 9.2 | 15.6 | 22.8 | 5.5 |
| 76.6 to 79.2 | 0.5 | 2.1 | 5.8 | 9.2 | 14.8 | 3.2 |
| 79.2 to 81.9 | 0.8 | 3.2 | 7.5 | 13.8 | 21.7 | 4.6 |
| 81.9 to 84.5 | 0.4 | 1.5 | 3.5 | 6.2 | 9.5 | 2.1 |
| 84.5 to 87.2 | 0.3 | 1.1 | 2.6 | 5.0 | 7.3 | 1.3 |
| 87.2 to 89.8 | 0.5 | 2.9 | 7.0 | 11.8 | 17.5 | 3.0 |
| 89.8 to 92.5 | 0.3 | 1.8 | 4.2 | 7.6 | 11.2 | 2.1 |
| 92.5 to 95.1 | 0.4 | 2.2 | 4.8 | 8.5 | 12.1 | 2.2 |
| 100.4 to 103.0 | 0.1 | 1.0 | 1.8 | 3.9 | 4.7 | 0.8 |

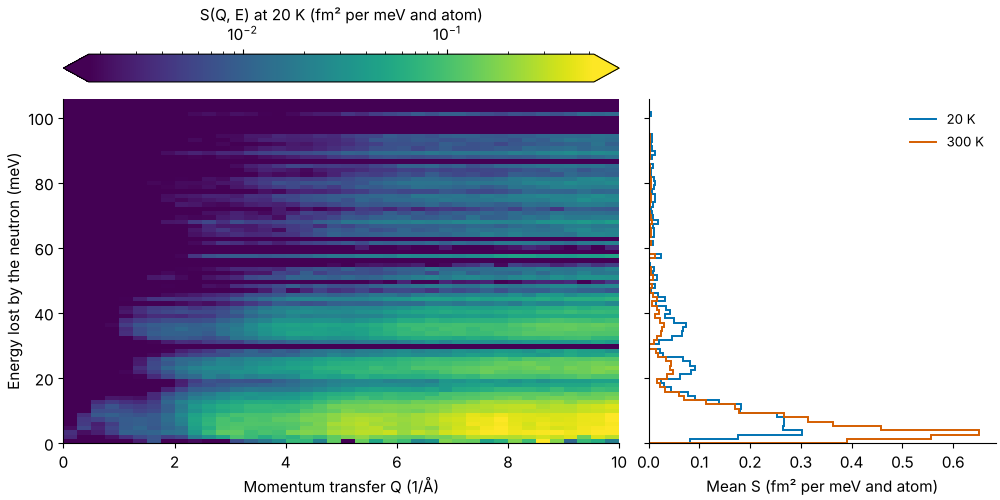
The coherent one-phonon scattering by a powder of S10 at 20 K (left, on a logarithmic scale), and its mean over Q from 2 to 10 1/Å at two temperatures (right). The speckle comes from sampling 100 vectors in each shell of Q.

These are the peaks of the mean spectrum at 20 K. A peak is a bin, 1.32 meV wide, that stands over three combined standard errors above the dip between it and any higher one. The search starts after the first bin that lies wholly above 0.1 THz, and at most the ten highest are listed.

| Energy (meV) | THz | S (fm² per meV and atom) | Standard error of S over ten batches of directions |
| --- | --- | --- | --- |
| 3.3 | 0.80 | 0.3026 | ±0.0056 |
| 23.1 | 5.59 | 0.0918 | ±0.0010 |
| 36.3 | 8.78 | 0.0731 | ±0.0009 |
| 40.3 | 9.74 | 0.0420 | ±0.0005 |
| 44.2 | 10.70 | 0.0332 | ±0.0005 |
| 50.8 | 12.30 | 0.0160 | ±0.0003 |
| 57.5 | 13.89 | 0.0243 | ±0.0004 |
| 68.0 | 16.45 | 0.0181 | ±0.0005 |
| 75.9 | 18.36 | 0.0130 | ±0.0003 |
| 89.2 | 21.56 | 0.0130 | ±0.0002 |

### Limits

As a test, six supercells were drawn from the harmonic phonons' own distribution of displacements, with zero-point motion. This is the rms force that the harmonic constants miss in them, as a share of the whole, at the first of 100, 300 and 600 K where it passes 40%. The test's supercell is smaller than the phonons', and has harmonic constants of its own. A large share need not shift an element's mean frequency much.

| T (K) | All atoms of S10 | F | Ge | Sb | Bi |
| --- | --- | --- | --- | --- | --- |
| 300 | 40% | 44% | 36% | 30% | 37% |
| 600 | 54% | 61% | 42% | 41% | 47% |

The bars cover the sampling alone. Incoherent scattering, absorption, scattering by several phonons and the modes' widths are left out, as is which Q and E an instrument can reach. With the force constants interpolated between the supercell's own wave vectors, S10 has imaginary modes down to 0.21i THz, which are left out of any sum that meets them. At q = (0, 0, 1/6) in the conventional cell's reciprocal axes, interpolation gives 0.21i THz, and a supercell that holds that wave vector gives 0.19 THz. So that mode is an artefact of the interpolation. In S10 54% of the rms force at 600 K isn't harmonic, so its values at that temperature and above are rough. For F in S10 44% of the rms force isn't harmonic at 300 K, so that element's motion is rough from there. No separate long-range electric term is added to the phonons, so the splitting of longitudinal from transverse optical modes is missing at Γ and rough near it.

## Powder patterns and thermal motion of polymorph S10

DFT here is VASP in r²SCAN+rVV10.

The phonons here are calculated in the learned interatomic potential that was used for the structure search.

A powder pattern is how a laboratory would recognise the phase. The lines' places follow from the cell by Bragg's law, λ = 2d sin θ, and their strengths from the structure factor F = Σ f·exp(−2π² g·U·g)·exp(2πi g·r), summed over the atoms. Here g is the reciprocal vector of length 1/d, r an atom's place, U its tensor of mean square displacements, and f its scattering strength. For X-rays f starts at the atomic number and falls with sin θ/λ, and for neutrons it's a fixed length, which doesn't grow with the atomic number. Both come from standard tables for neutral, natural atoms. The wavelength is set to λ = 1.5406 Å (copper Kα₁) throughout.

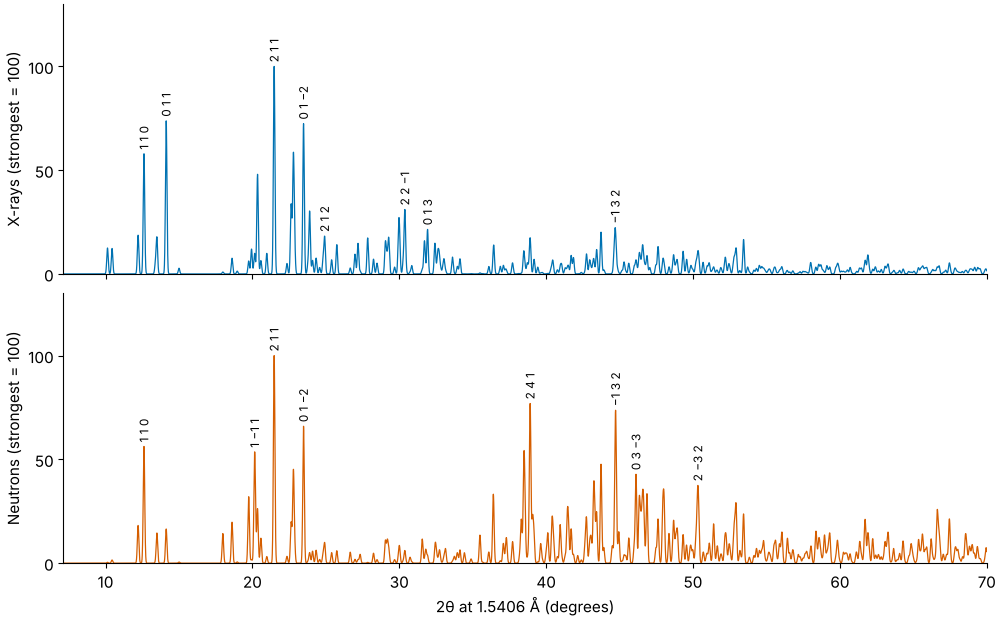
The calculated powder pattern of S10, for X-rays (top) and neutrons (bottom). Lines are given a full width of 0.12°, and some strong peaks are labelled, in the conventional cell of S10, by the reflection that adds the most at their top.

### Polymorph S10

DFT's static cell, in P1, has a = 8.326, b = 9.139 and c = 9.197 Å, with α = 79.5°, β = 70.3° and γ = 66.3°. The thermal strain comes from the learned potential's phonons in twelve strained cells. To first order it is the elastic compliance times Σ E·γ/V, where E is a mode's energy with its zero-point part, γ its Grüneisen tensor and V the volume. At 300 K that gives 0.07%, 2.40% and 0.74% along a, b and c. The cell then has a = 8.331, b = 9.359 and c = 9.264 Å, with α = 78.9°, β = 70.6° and γ = 64.9°, which is 2.2% larger in volume. The fractional coordinates are left as DFT's.

#### Thermal motion

An atom of mass m has U = Σ E·e·e*/(m·ω²), averaged over the mesh's wave vectors and summed over the branches, where E is a mode's energy with its zero-point part and e the atom's part of its eigenvector. These come from the learned potential's harmonic phonons, on a mesh of 8×8×6. A finite mesh misses a little of the longest waves' motion. At 300 K the distinct sites have the following, in Å², with B = 8π²U for the mean.

| Element and Wyckoff letter | x | y | z | Least U | Middle | Greatest | Mean U | B |
| --- | --- | --- | --- | --- | --- | --- | --- | --- |
| F a | 0.8793 | 0.2226 | 0.0762 | 0.0149 | 0.0345 | 0.0556 | 0.0350 | 2.76 |
| F a | 0.1130 | 0.9155 | 0.8931 | 0.0121 | 0.0335 | 0.0403 | 0.0286 | 2.26 |
| F a | 0.2697 | 0.0765 | 0.0300 | 0.0181 | 0.0399 | 0.0723 | 0.0434 | 3.43 |
| F a | 0.8844 | 0.7685 | 0.0330 | 0.0139 | 0.0257 | 0.0574 | 0.0323 | 2.55 |
| F a | 0.9007 | 0.9119 | 0.6281 | 0.0141 | 0.0271 | 0.0738 | 0.0383 | 3.03 |
| F a | 0.8225 | 0.1809 | 0.8271 | 0.0172 | 0.0175 | 0.0287 | 0.0211 | 1.67 |
| F a | 0.1467 | 0.5739 | 0.4876 | 0.0158 | 0.0321 | 0.0378 | 0.0286 | 2.26 |
| F a | 0.8583 | 0.4431 | 0.7158 | 0.0147 | 0.0178 | 0.0300 | 0.0208 | 1.64 |
| F a | 0.7841 | 0.5419 | 0.2592 | 0.0137 | 0.0212 | 0.0445 | 0.0264 | 2.09 |
| F a | 0.5954 | 0.5272 | 0.5557 | 0.0153 | 0.0259 | 0.0367 | 0.0259 | 2.05 |
| F a | 0.4202 | 0.6812 | 0.3335 | 0.0148 | 0.0201 | 0.0470 | 0.0273 | 2.16 |
| F a | 0.1011 | 0.2825 | 0.2362 | 0.0145 | 0.0195 | 0.0539 | 0.0293 | 2.32 |
| F a | 0.1093 | 0.2135 | 0.7980 | 0.0159 | 0.0164 | 0.0221 | 0.0181 | 1.43 |
| F a | 0.6328 | 0.4555 | 0.9828 | 0.0166 | 0.0203 | 0.0372 | 0.0247 | 1.95 |
| F a | 0.5551 | 0.1008 | 0.7648 | 0.0181 | 0.0418 | 0.1121 | 0.0574 | 4.53 |
| F a | 0.3419 | 0.7495 | 0.0647 | 0.0134 | 0.0321 | 0.0575 | 0.0344 | 2.71 |
| F a | 0.1115 | 0.5853 | 0.2126 | 0.0124 | 0.0315 | 0.0528 | 0.0322 | 2.55 |
| F a | 0.9286 | 0.4831 | 0.9454 | 0.0148 | 0.0180 | 0.0325 | 0.0218 | 1.72 |
| F a | 0.8859 | 0.2268 | 0.5223 | 0.0132 | 0.0139 | 0.0251 | 0.0174 | 1.38 |
| F a | 0.2543 | 0.7354 | 0.6209 | 0.0150 | 0.0287 | 0.0304 | 0.0247 | 1.95 |
| F a | 0.6596 | 0.7858 | 0.8135 | 0.0228 | 0.0420 | 0.0554 | 0.0401 | 3.16 |
| F a | 0.5280 | 0.9329 | 0.1518 | 0.0164 | 0.0341 | 0.0541 | 0.0349 | 2.75 |
| F a | 0.6650 | 0.0620 | 0.4523 | 0.0172 | 0.0714 | 0.1011 | 0.0632 | 4.99 |
| F a | 0.1888 | 0.2511 | 0.4997 | 0.0132 | 0.0134 | 0.0245 | 0.0170 | 1.35 |
| F a | 0.2432 | 0.5959 | 0.9118 | 0.0202 | 0.0405 | 0.0638 | 0.0415 | 3.28 |
| F a | 0.2329 | 0.0062 | 0.3564 | 0.0164 | 0.0183 | 0.0638 | 0.0328 | 2.59 |
| F a | 0.3274 | 0.4075 | 0.6905 | 0.0145 | 0.0419 | 0.0595 | 0.0386 | 3.05 |
| F a | 0.4381 | 0.2268 | 0.1707 | 0.0226 | 0.0494 | 0.0860 | 0.0527 | 4.16 |
| F a | 0.7680 | 0.7478 | 0.5150 | 0.0191 | 0.0329 | 0.0432 | 0.0318 | 2.51 |
| F a | 0.5080 | 0.3779 | 0.3788 | 0.0142 | 0.0535 | 0.0682 | 0.0453 | 3.57 |
| F a | 0.9874 | 0.9000 | 0.2080 | 0.0196 | 0.0456 | 0.0604 | 0.0419 | 3.31 |
| F a | 0.4222 | 0.9377 | 0.6440 | 0.0139 | 0.0355 | 0.0611 | 0.0368 | 2.91 |
| Ge a | 0.8717 | 0.3256 | 0.9008 | 0.0120 | 0.0155 | 0.0231 | 0.0169 | 1.33 |
| Ge a | 0.3157 | 0.1114 | 0.1843 | 0.0120 | 0.0188 | 0.0313 | 0.0207 | 1.64 |
| Sb a | 0.6589 | 0.9333 | 0.6336 | 0.0119 | 0.0145 | 0.0285 | 0.0183 | 1.45 |
| Sb a | 0.1145 | 0.7528 | 0.0551 | 0.0106 | 0.0124 | 0.0200 | 0.0143 | 1.13 |
| Sb a | 0.3766 | 0.5404 | 0.5174 | 0.0125 | 0.0151 | 0.0164 | 0.0147 | 1.16 |
| Bi a | 0.9404 | 0.4489 | 0.4436 | 0.0104 | 0.0142 | 0.0155 | 0.0134 | 1.06 |
| Bi a | 0.0974 | 0.0571 | 0.6336 | 0.0107 | 0.0131 | 0.0144 | 0.0127 | 1.00 |
| Bi a | 0.6515 | 0.6650 | 0.0850 | 0.0105 | 0.0129 | 0.0161 | 0.0132 | 1.04 |

| T (K) | Mean U of F | Mean U of Ge | Mean U of Sb | Mean U of Bi |
| --- | --- | --- | --- | --- |
| 0 | 0.0054 | 0.0020 | 0.0015 | 0.0012 |
| 100 | 0.0125 | 0.0066 | 0.0055 | 0.0045 |
| 200 | 0.0227 | 0.0127 | 0.0106 | 0.0088 |
| 300 | 0.0333 | 0.0188 | 0.0158 | 0.0131 |
| 400 | 0.0440 | 0.0250 | 0.0210 | 0.0174 |
| 600 | 0.0655 | 0.0373 | 0.0314 | 0.0261 |
| 900 | 0.0980 | 0.0559 | 0.0470 | 0.0391 |

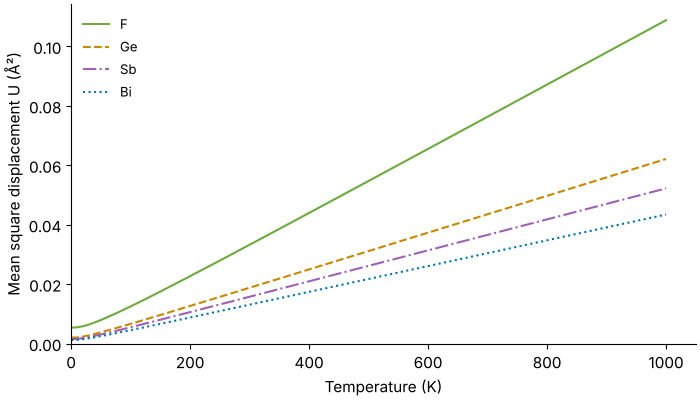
The harmonic mean square displacement along one direction in S10, averaged over directions and over each element's atoms. What remains at 0 K is zero-point motion.

#### The strongest X-ray line, worked through

For 2 1 1, d = 4.1333 Å, so 2θ = 21.48° and sin θ/λ = 0.1210 per Å. Each element's sum is over its atoms in the calculated cell of 40, and holds their phases and thermal factors.

| Element | f (electrons) | Sum, real part | Imaginary part |
| --- | --- | --- | --- |
| F | 8.01 | 3.390 | −1.958 |
| Ge | 28.69 | 1.822 | −0.610 |
| Sb | 45.92 | 2.063 | −1.336 |
| Bi | 76.80 | 1.818 | −1.299 |

Adding f times each sum gives |F| = 369.1 electrons. The line's strength is |F|² times the number of equivalent reflections, 2, times the Lorentz and polarisation factor (1 + cos²2θ)/(sin²θ·cos θ) = 54.7. Neutrons have the same form without the factor 1 + cos²2θ.

#### Lines

From 2θ = 3.1° to 70°, 446 distinct reflections reach 1% of the strongest for X-rays or for neutrons. These are the 150 strongest. Reflections that overlap are listed apart.

| h k l | d (Å) | 2θ (°) | Equivalents | X-ray F (electrons) | X-ray strength (strongest = 100) | Neutron F (fm) | Neutron strength (strongest = 100) |
| --- | --- | --- | --- | --- | --- | --- | --- |
| 0 0 1 | 8.7211 | 10.13 | 2 | 60.6 | 12.5 | 2.1 | 0.4 |
| 0 1 0 | 8.4622 | 10.45 | 2 | 61.9 | 12.3 | 4.3 | 1.5 |
| 1 0 0 | 7.2386 | 12.22 | 2 | 89.5 | 18.7 | 17.2 | 18.2 |
| 1 1 0 | 7.0094 | 12.62 | 2 | 162.8 | 57.9 | 31.2 | 56.2 |
| 1 0 1 | 6.5545 | 13.50 | 2 | 95.0 | 17.2 | 16.9 | 14.5 |
| 0 1 1 | 6.2623 | 14.13 | 2 | 206.2 | 73.8 | 18.9 | 16.5 |
| 1 0 −1 | 4.9273 | 17.99 | 2 | 29.6 | 0.9 | 22.3 | 14.3 |
| 1 1 −1 | 4.7634 | 18.61 | 2 | 87.5 | 7.6 | 27.1 | 19.7 |
| 1 2 0 | 4.4923 | 19.75 | 2 | 84.5 | 6.2 | 36.6 | 32.0 |
| 1 2 1 | 4.4492 | 19.94 | 2 | 118.2 | 12.0 | 8.4 | 1.7 |
| 1 −1 1 | 4.4044 | 20.15 | 2 | 105.3 | 9.3 | 43.3 | 43.2 |
| 1 1 2 | 4.3935 | 20.20 | 2 | 33.5 | 0.9 | 25.9 | 15.4 |
| 0 0 2 | 4.3605 | 20.35 | 2 | 241.7 | 48.0 | 34.0 | 26.1 |
| 1 0 2 | 4.3128 | 20.58 | 2 | 89.6 | 6.4 | 23.3 | 12.0 |
| 0 2 0 | 4.2311 | 20.98 | 2 | 113.3 | 9.9 | 12.2 | 3.2 |
| 2 1 1 | 4.1333 | 21.48 | 2 | 369.1 | 100.0 | 70.2 | 100.0 |
| 2 1 0 | 3.9250 | 22.64 | 2 | 224.4 | 33.1 | 32.6 | 19.5 |
| 0 2 1 | 3.8990 | 22.79 | 2 | 288.5 | 54.0 | 48.5 | 42.6 |
| −1 1 1 | 3.8855 | 22.87 | 2 | 145.2 | 13.6 | 20.9 | 7.8 |
| 0 1 −2 | 3.7855 | 23.48 | 2 | 344.6 | 72.4 | 62.1 | 66.0 |
| 0 2 −1 | 3.7207 | 23.90 | 2 | 225.4 | 29.9 | 17.4 | 5.0 |
| 2 2 1 | 3.6905 | 24.10 | 2 | 106.4 | 6.5 | 18.9 | 5.8 |
| 1 2 −1 | 3.6543 | 24.34 | 2 | 116.2 | 7.6 | 19.8 | 6.2 |
| 1 2 2 | 3.5857 | 24.81 | 2 | 108.3 | 6.4 | 16.4 | 4.1 |
| 2 1 2 | 3.5703 | 24.92 | 2 | 180.3 | 17.5 | 25.0 | 9.5 |
| 2 2 0 | 3.5047 | 25.39 | 2 | 114.9 | 6.8 | 18.6 | 5.1 |
| 1 −1 2 | 3.4575 | 25.75 | 2 | 167.6 | 14.1 | 20.5 | 6.0 |
| 2 2 2 | 3.3018 | 26.98 | 2 | 144.7 | 9.5 | 11.9 | 1.8 |
| 2 0 2 | 3.2773 | 27.19 | 2 | 181.3 | 14.7 | 11.5 | 1.7 |
| 2 1 −1 | 3.2011 | 27.85 | 2 | 201.9 | 17.4 | 5.4 | 0.4 |
| 1 −2 0 | 3.1570 | 28.25 | 2 | 131.4 | 7.1 | 20.0 | 4.8 |
| 1 3 1 | 3.0710 | 29.05 | 2 | 193.0 | 14.5 | 30.4 | 10.5 |
| 1 1 3 | 3.0574 | 29.19 | 2 | 71.0 | 1.9 | 27.8 | 8.7 |
| 1 −2 1 | 3.0464 | 29.29 | 2 | 182.4 | 12.7 | 21.4 | 5.1 |
| 2 −1 1 | 2.9808 | 29.95 | 2 | 223.2 | 18.1 | 17.2 | 3.2 |
| −1 1 2 | 2.9745 | 30.02 | 2 | 204.1 | 15.1 | 25.3 | 6.9 |
| 2 −1 0 | 2.9399 | 30.38 | 2 | 186.6 | 12.3 | 19.0 | 3.8 |
| 2 2 −1 | 2.9399 | 30.38 | 2 | 221.7 | 17.4 | 14.2 | 2.1 |
| 2 1 3 | 2.8322 | 31.56 | 2 | 83.5 | 2.3 | 34.5 | 11.6 |
| 2 3 0 | 2.8189 | 31.72 | 2 | 201.1 | 13.0 | 7.6 | 0.6 |
| 1 2 −2 | 2.8115 | 31.80 | 2 | 55.6 | 1.0 | 25.7 | 6.3 |
| 0 1 3 | 2.8010 | 31.92 | 2 | 259.5 | 21.4 | 19.2 | 3.5 |
| 1 2 3 | 2.7594 | 32.42 | 2 | 207.0 | 13.2 | 17.1 | 2.7 |
| 1 3 2 | 2.7558 | 32.46 | 2 | 83.5 | 2.1 | 28.3 | 7.4 |
| 2 3 2 | 2.7427 | 32.62 | 2 | 174.9 | 9.3 | 11.0 | 1.1 |
| 1 3 −1 | 2.7356 | 32.71 | 2 | 161.8 | 7.9 | 17.9 | 2.9 |
| 0 1 −3 | 2.7004 | 33.15 | 2 | 71.9 | 1.5 | 27.3 | 6.6 |
| 2 0 3 | 2.6638 | 33.62 | 2 | 164.7 | 7.7 | 9.0 | 0.7 |
| −2 1 1 | 2.6248 | 34.13 | 2 | 162.9 | 7.3 | 27.5 | 6.4 |
| 2 1 −2 | 2.5273 | 35.49 | 2 | 44.4 | 0.5 | 41.5 | 13.5 |
| 1 0 −3 | 2.4672 | 36.39 | 2 | 38.4 | 0.4 | 33.4 | 8.3 |
| −1 2 2 | 2.4664 | 36.40 | 2 | 99.4 | 2.4 | 31.5 | 7.4 |
| 0 2 3 | 2.4655 | 36.41 | 2 | 106.6 | 2.7 | 47.6 | 16.9 |
| 2 0 −2 | 2.4636 | 36.44 | 2 | 195.3 | 9.1 | 12.3 | 1.1 |
| 1 1 −3 | 2.4225 | 37.08 | 2 | 117.0 | 3.1 | 33.5 | 8.1 |
| 3 3 2 | 2.4087 | 37.30 | 2 | 68.8 | 1.1 | 38.0 | 10.3 |
| 2 3 3 | 2.3842 | 37.70 | 2 | 135.0 | 4.0 | 31.1 | 6.8 |
| 2 −2 1 | 2.3476 | 38.31 | 2 | 37.1 | 0.3 | 54.8 | 20.5 |
| 1 −3 0 | 2.3385 | 38.46 | 2 | 159.5 | 5.4 | 38.4 | 10.0 |
| 2 −2 0 | 2.3377 | 38.48 | 2 | 150.2 | 4.8 | 53.7 | 19.5 |
| 3 3 0 | 2.3365 | 38.50 | 2 | 25.2 | 0.1 | 51.2 | 17.7 |
| 1 3 3 | 2.3337 | 38.55 | 2 | 107.7 | 2.4 | 44.3 | 13.2 |
| 0 2 −3 | 2.3321 | 38.57 | 2 | 65.1 | 0.9 | 32.9 | 7.3 |
| −1 1 3 | 2.3180 | 38.82 | 2 | 112.3 | 2.6 | 30.8 | 6.3 |
| 1 3 −2 | 2.3133 | 38.90 | 2 | 163.1 | 5.5 | 44.7 | 13.2 |
| 2 4 1 | 2.3126 | 38.91 | 2 | 236.4 | 11.5 | 97.1 | 62.5 |
| 1 1 4 | 2.3036 | 39.07 | 2 | 12.4 | 0.0 | 53.5 | 18.8 |
| 3 1 −1 | 2.2986 | 39.16 | 2 | 86.2 | 1.5 | 42.9 | 12.0 |
| 1 0 4 | 2.2726 | 39.63 | 2 | 52.1 | 0.5 | 38.1 | 9.3 |
| 2 4 0 | 2.2462 | 40.11 | 2 | 38.1 | 0.3 | 47.5 | 14.2 |
| −2 1 2 | 2.2311 | 40.39 | 2 | 106.0 | 2.1 | 52.4 | 17.0 |
| 1 −2 3 | 2.2279 | 40.46 | 2 | 168.9 | 5.4 | 37.1 | 8.5 |
| 2 4 2 | 2.2246 | 40.52 | 2 | 38.4 | 0.3 | 32.4 | 6.5 |
| 2 −2 2 | 2.2022 | 40.95 | 2 | 74.6 | 1.0 | 54.4 | 17.9 |
| −2 2 1 | 2.1779 | 41.43 | 2 | 43.3 | 0.3 | 48.3 | 13.8 |
| 1 2 4 | 2.1760 | 41.46 | 2 | 100.3 | 1.8 | 38.2 | 8.6 |
| 3 −1 1 | 2.1733 | 41.52 | 2 | 92.8 | 1.5 | 42.4 | 10.6 |
| 1 4 2 | 2.1642 | 41.70 | 2 | 224.1 | 8.9 | 53.1 | 16.5 |
| 2 0 4 | 2.1564 | 41.86 | 2 | 211.4 | 7.8 | 26.6 | 4.1 |
| 3 −1 0 | 2.1137 | 42.74 | 2 | 181.3 | 5.5 | 38.2 | 8.2 |
| 2 3 −2 | 2.1131 | 42.76 | 2 | 147.3 | 3.6 | 40.1 | 9.0 |
| 3 −1 2 | 2.1040 | 42.95 | 2 | 191.5 | 6.1 | 37.7 | 7.9 |
| 1 −1 4 | 2.1001 | 43.04 | 2 | 122.5 | 2.5 | 39.2 | 8.5 |
| 3 4 2 | 2.0906 | 43.24 | 2 | 193.5 | 6.1 | 77.0 | 32.5 |
| 0 3 3 | 2.0874 | 43.31 | 2 | 69.6 | 0.8 | 49.7 | 13.5 |
| 0 1 −4 | 2.0816 | 43.44 | 2 | 268.7 | 11.6 | 64.6 | 22.7 |
| 4 2 1 | 2.0684 | 43.73 | 2 | 336.9 | 18.0 | 88.6 | 42.2 |
| 4 2 2 | 2.0666 | 43.77 | 2 | 130.7 | 2.7 | 36.0 | 7.0 |
| 2 4 −1 | 2.0597 | 43.92 | 2 | 74.3 | 0.9 | 35.0 | 6.5 |
| −1 3 2 | 2.0258 | 44.70 | 2 | 296.9 | 13.3 | 80.2 | 33.3 |
| 3 1 4 | 2.0241 | 44.74 | 2 | 177.3 | 4.7 | 71.6 | 26.5 |
| 4 1 1 | 2.0234 | 44.75 | 2 | 139.0 | 2.9 | 63.8 | 21.0 |
| 4 1 2 | 2.0152 | 44.95 | 2 | 50.6 | 0.4 | 53.7 | 14.8 |
| 0 2 4 | 1.9869 | 45.62 | 2 | 189.4 | 5.2 | 49.2 | 12.1 |
| 3 1 −2 | 1.9718 | 45.99 | 2 | 79.8 | 0.9 | 38.0 | 7.1 |
| 0 3 −3 | 1.9667 | 46.12 | 2 | 213.4 | 6.4 | 93.0 | 42.4 |
| 4 2 3 | 1.9581 | 46.33 | 2 | 205.1 | 5.9 | 59.0 | 16.9 |
| 2 −1 4 | 1.9579 | 46.34 | 2 | 106.6 | 1.6 | 41.1 | 8.2 |
| 1 3 4 | 1.9542 | 46.43 | 2 | 170.2 | 4.0 | 46.1 | 10.3 |
| −3 1 1 | 1.9528 | 46.46 | 2 | 72.4 | 0.7 | 43.3 | 9.1 |
| 0 4 2 | 1.9495 | 46.55 | 2 | 85.0 | 1.0 | 52.7 | 13.4 |
| 2 2 −3 | 1.9493 | 46.55 | 2 | 267.0 | 9.8 | 45.0 | 9.8 |
| 1 4 3 | 1.9468 | 46.62 | 2 | 183.2 | 4.6 | 52.6 | 13.4 |
| 3 2 −2 | 1.9454 | 46.65 | 2 | 127.4 | 2.2 | 51.7 | 12.9 |
| 1 3 −3 | 1.9375 | 46.85 | 2 | 187.3 | 4.8 | 69.1 | 22.8 |
| 3 3 4 | 1.9363 | 46.88 | 2 | 166.8 | 3.8 | 44.0 | 9.2 |
| 1 1 −4 | 1.9139 | 47.47 | 2 | 177.6 | 4.2 | 38.8 | 7.0 |
| 4 1 3 | 1.9085 | 47.61 | 2 | 274.5 | 9.9 | 63.6 | 18.8 |
| 3 0 −2 | 1.8963 | 47.93 | 2 | 181.9 | 4.3 | 55.7 | 14.2 |
| 2 −3 0 | 1.8959 | 47.94 | 2 | 95.5 | 1.2 | 39.1 | 7.0 |
| 0 2 −4 | 1.8928 | 48.03 | 2 | 160.6 | 3.3 | 76.2 | 26.6 |
| 4 0 1 | 1.8808 | 48.35 | 2 | 99.2 | 1.2 | 46.5 | 9.8 |
| 4 0 2 | 1.8689 | 48.68 | 2 | 259.0 | 8.4 | 64.3 | 18.5 |
| 1 −2 4 | 1.8641 | 48.82 | 2 | 169.5 | 3.6 | 49.8 | 11.1 |
| 1 −3 3 | 1.8607 | 48.91 | 2 | 197.9 | 4.8 | 44.5 | 8.8 |
| 1 −4 0 | 1.8465 | 49.31 | 2 | 215.5 | 5.6 | 44.8 | 8.8 |
| 2 1 5 | 1.8381 | 49.55 | 2 | 198.5 | 4.7 | 41.4 | 7.4 |
| 1 0 5 | 1.8167 | 50.18 | 2 | 188.1 | 4.1 | 43.2 | 7.9 |
| 3 −2 0 | 1.8143 | 50.25 | 2 | 148.2 | 2.5 | 39.7 | 6.7 |
| 2 −3 2 | 1.8118 | 50.32 | 2 | 162.1 | 3.0 | 59.6 | 15.0 |
| 4 0 0 | 1.8096 | 50.39 | 2 | 235.7 | 6.4 | 64.6 | 17.6 |
| 0 3 4 | 1.7770 | 51.38 | 2 | 105.0 | 1.2 | 47.7 | 9.3 |
| 4 4 3 | 1.7757 | 51.42 | 2 | 129.7 | 1.9 | 49.8 | 10.1 |
| 3 4 4 | 1.7680 | 51.66 | 2 | 105.0 | 1.2 | 43.3 | 7.6 |
| 4 4 0 | 1.7523 | 52.15 | 2 | 196.6 | 4.1 | 46.8 | 8.8 |
| −3 1 2 | 1.7489 | 52.26 | 2 | 81.0 | 0.7 | 45.2 | 8.1 |
| 3 −1 4 | 1.7325 | 52.80 | 2 | 172.0 | 3.1 | 48.3 | 9.1 |
| −1 2 4 | 1.7313 | 52.84 | 2 | 177.1 | 3.2 | 40.7 | 6.5 |
| 0 1 5 | 1.7288 | 52.92 | 2 | 180.2 | 3.3 | 54.6 | 11.6 |
| 1 5 −1 | 1.7280 | 52.95 | 2 | 261.0 | 7.0 | 49.7 | 9.6 |
| −3 2 1 | 1.7135 | 53.43 | 2 | 251.8 | 6.4 | 52.7 | 10.6 |
| 1 −4 2 | 1.7127 | 53.45 | 2 | 270.2 | 7.4 | 47.0 | 8.5 |
| −2 3 2 | 1.6738 | 54.80 | 2 | 121.3 | 1.4 | 48.2 | 8.6 |
| 4 4 4 | 1.6509 | 55.63 | 2 | 90.4 | 0.8 | 49.4 | 8.8 |
| 1 5 3 | 1.6396 | 56.04 | 2 | 175.5 | 2.8 | 47.8 | 8.1 |
| 1 −3 4 | 1.6292 | 56.43 | 2 | 96.1 | 0.8 | 51.0 | 9.1 |
| 0 4 4 | 1.5656 | 58.95 | 2 | 75.4 | 0.5 | 59.9 | 11.8 |
| 4 3 −2 | 1.5568 | 59.31 | 2 | 189.6 | 2.9 | 61.6 | 12.4 |
| −1 4 3 | 1.5446 | 59.83 | 2 | 208.7 | 3.4 | 55.8 | 10.0 |
| 1 0 6 | 1.5098 | 61.35 | 2 | 101.9 | 0.8 | 47.9 | 7.1 |
| 0 5 3 | 1.5020 | 61.71 | 2 | 105.0 | 0.8 | 51.4 | 8.1 |
| 3 −3 3 | 1.4681 | 63.29 | 2 | 172.5 | 2.0 | 52.1 | 8.0 |
| 3 5 5 | 1.4367 | 64.84 | 2 | 101.6 | 0.7 | 52.3 | 7.8 |
| 4 2 6 | 1.4161 | 65.91 | 2 | 204.5 | 2.6 | 49.3 | 6.8 |
| 0 6 0 | 1.4104 | 66.21 | 2 | 83.6 | 0.4 | 64.4 | 11.5 |
| 5 5 4 | 1.4033 | 66.59 | 2 | 117.5 | 0.9 | 50.3 | 7.0 |
| −4 2 1 | 1.4023 | 66.64 | 2 | 72.8 | 0.3 | 70.4 | 13.6 |
| 4 5 5 | 1.4006 | 66.73 | 2 | 82.0 | 0.4 | 54.1 | 8.0 |
| 6 3 2 | 1.3872 | 67.46 | 2 | 245.9 | 3.6 | 76.3 | 15.7 |
| 2 6 −2 | 1.3678 | 68.55 | 2 | 65.6 | 0.3 | 52.9 | 7.4 |

### Limits

As a test, six supercells were drawn from the harmonic phonons' own distribution of displacements, with zero-point motion. This is the rms force that the harmonic constants miss in them, as a share of the whole, at the first of 100, 300 and 600 K where it passes 40%. The test's supercell is smaller than the phonons', and has harmonic constants of its own. A large share need not shift an element's mean frequency much.

| T (K) | All atoms of S10 | F | Ge | Sb | Bi |
| --- | --- | --- | --- | --- | --- |
| 300 | 40% | 44% | 36% | 30% | 37% |
| 600 | 54% | 61% | 42% | 41% | 47% |

Texture, absorption, anomalous scattering and diffuse scattering are left out. With the force constants interpolated between the supercell's own wave vectors, S10 has imaginary modes down to 0.21i THz, which are left out of any sum that meets them. At q = (0, 0, 1/6) in the conventional cell's reciprocal axes, interpolation gives 0.21i THz, and a supercell that holds that wave vector gives 0.19 THz. So that mode is an artefact of the interpolation. In S10 54% of the rms force at 600 K isn't harmonic, so its values at that temperature and above are rough. For F in S10 44% of the rms force isn't harmonic at 300 K, so that element's motion is rough from there. No separate long-range electric term is added to the phonons, so the splitting of longitudinal from transverse optical modes is missing at Γ and rough near it.

## Local structure and the atoms' vibrations of polymorph S10

The phonons here are calculated in the learned interatomic potential that was used for the structure search.

Total scattering and X-ray absorption fine structure see distances between atoms, blurred by vibration. Neighbours tend to move together, so the blur is less than their separate motions would give. For two atoms joined by the unit vector d, the mean square relative displacement is σ² = d·U₁·d + d·U₂·d − 2⟨(d·u₁)(d·u₂)⟩, where U is an atom's own mean square displacement and the last term is summed over all the phonons with their phases.

### Polymorph S10

The phonons are the learned potential's, from a supercell of 2840 atoms and a mesh of 8×8×6 wave vectors. Distances are those of its static structure, with no thermal expansion.

#### Near contacts

Each row is a set of contacts that symmetry makes equal, in the first shell of its two elements. Two elements are listed if their shortest distance is within 1.25 times the larger of their nearest-neighbour distances. A shell ends at the widest gap in their distances that begins within 1.35 times the shortest. σ² is in Å². The last column is the share of the two atoms' separate motion at 300 K that their moving together removes.

| Pair | Length (Å) | In the primitive cell | σ² at 20 K | σ² at 100 K | σ² at 200 K | σ² at 300 K | σ² at 450 K | σ² at 600 K | Correlation |
| --- | --- | --- | --- | --- | --- | --- | --- | --- | --- |
| Ge–F | 1.681 | 1 | 0.0014 | 0.0014 | 0.0015 | 0.0015 | 0.0017 | 0.0020 | 97% |
| Ge–F | 1.681 | 1 | 0.0014 | 0.0014 | 0.0015 | 0.0015 | 0.0017 | 0.0020 | 97% |
| Ge–F | 1.703 | 1 | 0.0015 | 0.0015 | 0.0015 | 0.0016 | 0.0019 | 0.0022 | 95% |
| Ge–F | 1.745 | 1 | 0.0018 | 0.0018 | 0.0019 | 0.0021 | 0.0025 | 0.0030 | 95% |
| Ge–F | 1.802 | 1 | 0.0021 | 0.0022 | 0.0024 | 0.0028 | 0.0036 | 0.0045 | 92% |
| Ge–F | 1.814 | 1 | 0.0022 | 0.0023 | 0.0025 | 0.0030 | 0.0038 | 0.0048 | 92% |
| Ge–F | 1.816 | 1 | 0.0022 | 0.0023 | 0.0025 | 0.0029 | 0.0037 | 0.0046 | 92% |
| Ge–F | 1.818 | 1 | 0.0022 | 0.0023 | 0.0025 | 0.0030 | 0.0038 | 0.0048 | 91% |
| Ge–F | 1.820 | 1 | 0.0023 | 0.0023 | 0.0026 | 0.0031 | 0.0040 | 0.0050 | 91% |
| Ge–F | 1.823 | 1 | 0.0023 | 0.0024 | 0.0027 | 0.0032 | 0.0041 | 0.0052 | 91% |
| Ge–F | 1.831 | 1 | 0.0024 | 0.0025 | 0.0029 | 0.0034 | 0.0045 | 0.0057 | 88% |
| Sb–F | 1.837 | 1 | 0.0014 | 0.0014 | 0.0015 | 0.0015 | 0.0018 | 0.0021 | 95% |
| Sb–F | 1.839 | 1 | 0.0014 | 0.0014 | 0.0015 | 0.0016 | 0.0018 | 0.0021 | 96% |
| Sb–F | 1.840 | 1 | 0.0014 | 0.0014 | 0.0015 | 0.0016 | 0.0018 | 0.0021 | 97% |
| Sb–F | 1.840 | 1 | 0.0015 | 0.0015 | 0.0015 | 0.0016 | 0.0018 | 0.0021 | 96% |
| Sb–F | 1.842 | 1 | 0.0015 | 0.0015 | 0.0015 | 0.0016 | 0.0018 | 0.0021 | 96% |
| Sb–F | 1.847 | 1 | 0.0015 | 0.0015 | 0.0015 | 0.0016 | 0.0019 | 0.0022 | 94% |
| Sb–F | 1.881 | 1 | 0.0017 | 0.0017 | 0.0017 | 0.0019 | 0.0023 | 0.0027 | 93% |
| Sb–F | 1.886 | 1 | 0.0017 | 0.0017 | 0.0017 | 0.0019 | 0.0023 | 0.0028 | 92% |
| Sb–F | 1.888 | 1 | 0.0017 | 0.0017 | 0.0017 | 0.0019 | 0.0023 | 0.0028 | 92% |
| Sb–F | 1.889 | 1 | 0.0017 | 0.0017 | 0.0018 | 0.0020 | 0.0024 | 0.0029 | 95% |
| Sb–F | 1.891 | 1 | 0.0017 | 0.0017 | 0.0018 | 0.0019 | 0.0023 | 0.0028 | 92% |
| Sb–F | 1.899 | 1 | 0.0017 | 0.0018 | 0.0018 | 0.0020 | 0.0025 | 0.0030 | 94% |
| Sb–F | 1.905 | 1 | 0.0018 | 0.0018 | 0.0019 | 0.0021 | 0.0025 | 0.0031 | 92% |
| Sb–F | 1.905 | 1 | 0.0018 | 0.0018 | 0.0019 | 0.0021 | 0.0026 | 0.0032 | 93% |
| Sb–F | 1.909 | 1 | 0.0018 | 0.0018 | 0.0019 | 0.0021 | 0.0026 | 0.0032 | 92% |
| Sb–F | 1.911 | 1 | 0.0018 | 0.0018 | 0.0019 | 0.0022 | 0.0027 | 0.0033 | 95% |
| Sb–F | 1.929 | 1 | 0.0019 | 0.0019 | 0.0020 | 0.0023 | 0.0029 | 0.0035 | 91% |
| Sb–F | 1.932 | 1 | 0.0019 | 0.0020 | 0.0021 | 0.0024 | 0.0030 | 0.0038 | 92% |
| Bi–F | 2.104 | 1 | 0.0024 | 0.0026 | 0.0031 | 0.0039 | 0.0052 | 0.0066 | 85% |
| Bi–F | 2.161 | 1 | 0.0027 | 0.0030 | 0.0037 | 0.0047 | 0.0064 | 0.0083 | 83% |
| Bi–F | 2.186 | 1 | 0.0030 | 0.0033 | 0.0043 | 0.0057 | 0.0079 | 0.0103 | 77% |
| Bi–F | 2.228 | 1 | 0.0033 | 0.0037 | 0.0049 | 0.0064 | 0.0091 | 0.0118 | 74% |
| Bi–F | 2.239 | 1 | 0.0034 | 0.0039 | 0.0053 | 0.0071 | 0.0100 | 0.0131 | 71% |
| Bi–F | 2.271 | 1 | 0.0033 | 0.0038 | 0.0052 | 0.0069 | 0.0098 | 0.0128 | 77% |
| Bi–F | 2.292 | 1 | 0.0033 | 0.0041 | 0.0060 | 0.0082 | 0.0118 | 0.0154 | 72% |
| Bi–F | 2.312 | 1 | 0.0035 | 0.0041 | 0.0056 | 0.0076 | 0.0108 | 0.0141 | 73% |
| Bi–F | 2.322 | 1 | 0.0038 | 0.0046 | 0.0066 | 0.0091 | 0.0130 | 0.0171 | 70% |
| Bi–F | 2.327 | 1 | 0.0033 | 0.0042 | 0.0063 | 0.0086 | 0.0123 | 0.0162 | 74% |
| Bi–F | 2.330 | 1 | 0.0030 | 0.0038 | 0.0056 | 0.0076 | 0.0108 | 0.0142 | 74% |
| Bi–F | 2.354 | 1 | 0.0036 | 0.0047 | 0.0073 | 0.0101 | 0.0145 | 0.0191 | 66% |
| Bi–F | 2.354 | 1 | 0.0034 | 0.0047 | 0.0071 | 0.0098 | 0.0141 | 0.0186 | 62% |
| Bi–F | 2.388 | 1 | 0.0042 | 0.0053 | 0.0080 | 0.0111 | 0.0160 | 0.0210 | 68% |
| Bi–F | 2.428 | 1 | 0.0038 | 0.0052 | 0.0082 | 0.0114 | 0.0166 | 0.0218 | 62% |
| Bi–F | 2.491 | 1 | 0.0038 | 0.0052 | 0.0082 | 0.0114 | 0.0166 | 0.0218 | 63% |
| Bi–F | 2.497 | 1 | 0.0031 | 0.0046 | 0.0072 | 0.0101 | 0.0146 | 0.0192 | 58% |
| Bi–F | 2.502 | 1 | 0.0038 | 0.0060 | 0.0099 | 0.0140 | 0.0204 | 0.0270 | 48% |
| Bi–F | 2.511 | 1 | 0.0032 | 0.0049 | 0.0078 | 0.0109 | 0.0158 | 0.0208 | 57% |
| Bi–F | 2.523 | 1 | 0.0042 | 0.0068 | 0.0115 | 0.0165 | 0.0241 | 0.0319 | 48% |
| Bi–F | 2.534 | 1 | 0.0040 | 0.0061 | 0.0099 | 0.0141 | 0.0206 | 0.0271 | 52% |
| Bi–F | 2.535 | 1 | 0.0037 | 0.0062 | 0.0105 | 0.0150 | 0.0219 | 0.0289 | 59% |
| Bi–F | 2.574 | 1 | 0.0042 | 0.0069 | 0.0115 | 0.0165 | 0.0242 | 0.0320 | 48% |
| Bi–F | 2.606 | 1 | 0.0039 | 0.0065 | 0.0110 | 0.0158 | 0.0231 | 0.0306 | 46% |
| Bi–F | 2.669 | 1 | 0.0039 | 0.0074 | 0.0128 | 0.0185 | 0.0272 | 0.0360 | 43% |
| Bi–F | 2.759 | 1 | 0.0041 | 0.0074 | 0.0128 | 0.0184 | 0.0271 | 0.0358 | 35% |

Where a shell is narrow, a measurement sees its thermal σ² and the static variance of its lengths added together. By kind, and split at any gap of over 0.2 Å, these are:

| Pair | Contacts in the primitive cell | Mean length (Å) | Static variance (Å²) | Thermal σ² at 20 K (Å²) | At 300 K | Range of lengths (Å) | Range of σ² at 300 K |
| --- | --- | --- | --- | --- | --- | --- | --- |
| Ge–F | 11 | 1.776 | 0.0034 | 0.0020 | 0.0026 | 1.681 to 1.831 | 0.0015 to 0.0034 |
| Sb–F | 18 | 1.882 | 0.0010 | 0.0017 | 0.0019 | 1.837 to 1.932 | 0.0015 to 0.0024 |
| Bi–F | 26 | 2.404 | 0.0257 | 0.0035 | 0.0108 | 2.104 to 2.759 | 0.0039 to 0.0185 |

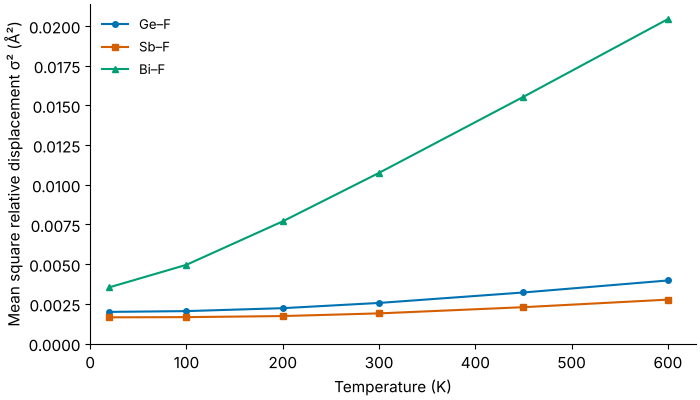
The mean σ² of each kind of near contact in S10. A stiff bond has a small value that rises slowly.

#### Pair distribution

Every pair within 13.5 Å adds a Gaussian of variance σ² at its distance. With ρᵢⱼ(r) the pairs of two elements per Å and per atom, each counted from both of its atoms, ρ the atoms per Å³ and w an element's weight, G(r) = Σ wᵢ·wⱼ·ρᵢⱼ(r)/(⟨w⟩²·r) − 4πr·ρ. Here ρ = 1/15.299. For X-rays w is taken as the atomic number, and for neutrons it is the natural element's scattering length in pymatgen's table. At 300 K, in 1/Å²:

| r (Å) | X-rays | neutrons |
| --- | --- | --- |
| 1.20 | −0.99 | −0.99 |
| 1.30 | −1.07 | −1.07 |
| 1.40 | −1.15 | −1.15 |
| 1.50 | −1.23 | −1.23 |
| 1.60 | −1.24 | −1.20 |
| 1.70 | −0.47 | 0.07 |
| 1.80 | 1.34 | 1.52 |
| 1.90 | 2.87 | 1.78 |
| 2.00 | −1.09 | −1.27 |
| 2.10 | −0.81 | −1.14 |
| 2.20 | 0.03 | −0.62 |
| 2.30 | 0.53 | −0.16 |
| 2.40 | 0.49 | 0.56 |
| 2.50 | 0.40 | 1.79 |
| 2.60 | 0.10 | 2.62 |
| 2.70 | −0.56 | 2.17 |
| 2.80 | −1.28 | 0.75 |
| 2.90 | −1.75 | −0.29 |
| 3.00 | −2.00 | −0.82 |
| 3.10 | −2.14 | −1.18 |
| 3.20 | −1.79 | −1.29 |
| 3.30 | −0.88 | −1.14 |
| 3.40 | −1.75 | −1.39 |
| 3.50 | −1.64 | −1.32 |
| 3.60 | −0.12 | −0.86 |
| 3.70 | −1.26 | −0.58 |
| 3.80 | −0.95 | −0.42 |
| 3.90 | −0.16 | −0.55 |
| 4.00 | 0.77 | −0.39 |
| 4.10 | 1.46 | −0.18 |
| 4.20 | 2.03 | 0.15 |
| 4.30 | 3.35 | 0.76 |
| 4.40 | 3.84 | 1.18 |
| 4.50 | 2.29 | 1.08 |
| 4.60 | 0.71 | 0.78 |
| 4.70 | 0.11 | 0.61 |
| 4.80 | −0.13 | 0.55 |
| 4.90 | −0.35 | 0.49 |
| 5.00 | −0.56 | 0.40 |
| 5.10 | −0.68 | 0.25 |
| 5.20 | −0.83 | 0.04 |
| 5.30 | −0.95 | −0.14 |
| 5.40 | −0.77 | −0.20 |
| 5.50 | −0.43 | −0.16 |
| 5.60 | −0.23 | −0.10 |
| 5.70 | −0.22 | −0.08 |
| 5.80 | −0.28 | −0.14 |
| 5.90 | −0.16 | −0.17 |
| 6.00 | 0.12 | −0.13 |
| 6.10 | 0.30 | −0.02 |
| 6.20 | 0.39 | 0.13 |
| 6.30 | 0.33 | 0.21 |
| 6.40 | 0.17 | 0.17 |
| 6.50 | 0.26 | 0.06 |
| 6.60 | 0.19 | −0.05 |
| 6.70 | −0.30 | −0.16 |
| 6.80 | −0.51 | −0.21 |
| 6.90 | −0.67 | −0.21 |
| 7.00 | −1.06 | −0.24 |
| 7.10 | −1.45 | −0.31 |
| 7.20 | −1.45 | −0.37 |
| 7.30 | −1.09 | −0.39 |
| 7.40 | −0.60 | −0.34 |
| 7.50 | −0.21 | −0.24 |
| 7.60 | 0.00 | −0.15 |
| 7.70 | −0.09 | −0.11 |
| 7.80 | −0.47 | −0.11 |
| 7.90 | −0.68 | −0.11 |
| 8.00 | −0.45 | −0.04 |

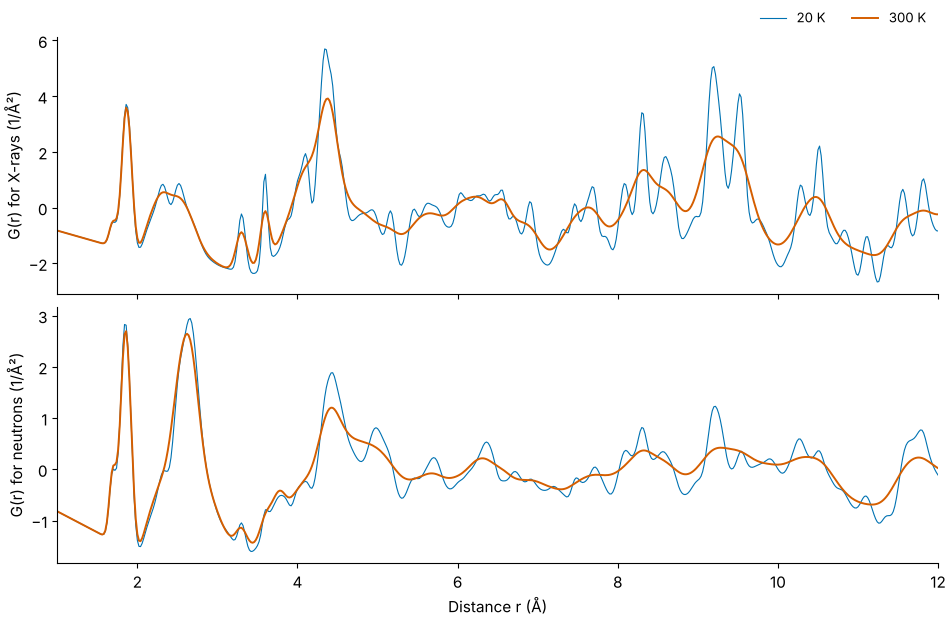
The reduced pair distribution function of S10 at 20 and 300 K, weighted for X-rays and for neutrons. The peaks' widths come from harmonic vibration alone, with no instrument's blur.

#### Kinetic energies and isotopes

An atom's kinetic energy K is half of its share of every mode's energy, and its mean force constant is its mass times its mean square angular frequency. K exceeds the classical 3kT/2 by an amount that, when hot, goes as the force constant over the mass, so among one element's sites the stiffest draws the heavy isotopes most. Modes too soft to count elsewhere are given their classical energy here. For a nominal isotope one unit heavier than the element's mean mass m, whether or not it has one, ln β = (K/kT − 3/2)/(m + 1), to first order in the mass. For the first site below at 300 K that is (50.443/25.852 − 1.5)/(19.00 + 1) = 22.56×10⁻³. Between two phases at equilibrium the difference of their 1000 ln β is the vibrational part of the fractionation, per thousand. In the heaviest elements the nucleus's size matters more.

| Element | Atoms | Nearest neighbour (Å) | K at 20 K (meV) | K at 300 K | K at 600 K | Force constant (N/m) | 1000 ln β at 300 K | At 600 K |
| --- | --- | --- | --- | --- | --- | --- | --- | --- |
| F | 1 | 1.703 | 31.555 | 50.443 | 84.036 | 204 | 22.56 | 6.27 |
| F | 1 | 1.888 | 29.449 | 48.510 | 82.830 | 164 | 18.82 | 5.10 |
| F | 1 | 1.681 | 31.354 | 50.944 | 84.404 | 216 | 23.53 | 6.62 |
| F | 1 | 1.929 | 29.321 | 47.788 | 82.364 | 148 | 17.43 | 4.65 |
| F | 1 | 1.905 | 28.801 | 47.929 | 82.472 | 152 | 17.70 | 4.75 |
| F | 1 | 1.814 | 32.018 | 48.696 | 82.823 | 162 | 19.18 | 5.09 |
| F | 1 | 1.899 | 29.507 | 48.238 | 82.647 | 158 | 18.30 | 4.92 |
| F | 1 | 1.831 | 29.355 | 47.386 | 82.106 | 140 | 16.65 | 4.40 |
| F | 1 | 2.104 | 23.589 | 44.764 | 80.695 | 96 | 11.58 | 3.04 |
| F | 1 | 1.905 | 29.649 | 48.115 | 82.562 | 155 | 18.06 | 4.84 |
| F | 1 | 1.932 | 29.679 | 47.871 | 82.395 | 149 | 17.59 | 4.68 |
| F | 1 | 1.820 | 30.181 | 47.916 | 82.401 | 149 | 17.67 | 4.69 |
| F | 1 | 1.818 | 33.228 | 49.167 | 83.067 | 170 | 20.10 | 5.33 |
| F | 1 | 1.802 | 30.623 | 48.280 | 82.617 | 156 | 18.38 | 4.89 |
| F | 1 | 1.842 | 30.622 | 49.991 | 83.756 | 194 | 21.69 | 6.00 |
| F | 1 | 1.891 | 29.381 | 48.425 | 82.775 | 162 | 18.66 | 5.05 |
| F | 1 | 1.886 | 29.846 | 48.652 | 82.900 | 166 | 19.10 | 5.17 |
| F | 1 | 1.816 | 31.711 | 48.589 | 82.765 | 160 | 18.98 | 5.04 |
| F | 1 | 2.161 | 28.081 | 46.007 | 81.311 | 115 | 13.98 | 3.63 |
| F | 1 | 1.881 | 29.967 | 48.679 | 82.918 | 167 | 19.15 | 5.19 |
| F | 1 | 1.911 | 27.877 | 47.510 | 82.237 | 145 | 16.89 | 4.53 |
| F | 1 | 1.823 | 28.235 | 47.282 | 82.074 | 139 | 16.45 | 4.37 |
| F | 1 | 1.840 | 30.326 | 49.999 | 83.773 | 195 | 21.71 | 6.01 |
| F | 1 | 2.186 | 28.121 | 45.954 | 81.279 | 114 | 13.88 | 3.60 |
| F | 1 | 1.839 | 31.065 | 50.278 | 83.929 | 200 | 22.24 | 6.16 |
| F | 1 | 1.745 | 30.687 | 49.067 | 83.130 | 173 | 19.90 | 5.39 |
| F | 1 | 1.837 | 31.017 | 50.177 | 83.877 | 198 | 22.05 | 6.11 |
| F | 1 | 1.681 | 30.514 | 50.754 | 84.303 | 213 | 23.16 | 6.53 |
| F | 1 | 1.889 | 29.141 | 48.279 | 82.686 | 159 | 18.38 | 4.96 |
| F | 1 | 1.847 | 30.588 | 49.916 | 83.705 | 193 | 21.54 | 5.95 |
| F | 1 | 1.840 | 30.537 | 49.974 | 83.750 | 194 | 21.66 | 5.99 |
| F | 1 | 1.909 | 28.220 | 47.670 | 82.329 | 148 | 17.20 | 4.62 |
| Ge | 1 | 1.703 | 28.765 | 48.443 | 82.794 | 622 | 5.08 | 1.38 |
| Ge | 1 | 1.681 | 28.737 | 49.115 | 83.286 | 688 | 5.43 | 1.51 |
| Sb | 1 | 1.840 | 23.703 | 46.666 | 81.869 | 862 | 2.49 | 0.68 |
| Sb | 1 | 1.839 | 24.097 | 46.739 | 81.915 | 872 | 2.51 | 0.69 |
| Sb | 1 | 1.837 | 23.725 | 46.646 | 81.862 | 861 | 2.48 | 0.68 |
| Bi | 1 | 2.161 | 9.783 | 39.999 | 78.181 | 209 | 0.22 | 0.06 |
| Bi | 1 | 2.186 | 10.042 | 40.048 | 78.206 | 217 | 0.23 | 0.06 |
| Bi | 1 | 2.104 | 10.323 | 40.089 | 78.227 | 224 | 0.24 | 0.06 |

### Limits

As a test, six supercells were drawn from the harmonic phonons' own distribution of displacements, with zero-point motion. This is the rms force that the harmonic constants miss in them, as a share of the whole, at the first of 100, 300 and 600 K where it passes 40%. The test's supercell is smaller than the phonons', and has harmonic constants of its own. A large share need not shift an element's mean frequency much.

| T (K) | All atoms of S10 | F | Ge | Sb | Bi |
| --- | --- | --- | --- | --- | --- |
| 300 | 40% | 44% | 36% | 30% | 37% |
| 600 | 54% | 61% | 42% | 41% | 47% |

The motion is harmonic, so the peaks are symmetric. These values have no error bar of their own. With the force constants interpolated between the supercell's own wave vectors, S10 has imaginary modes down to 0.21i THz, which are left out of any sum that meets them. At q = (0, 0, 1/6) in the conventional cell's reciprocal axes, interpolation gives 0.21i THz, and a supercell that holds that wave vector gives 0.19 THz. So that mode is an artefact of the interpolation. In S10 54% of the rms force at 600 K isn't harmonic, so its values at that temperature and above are rough. For F in S10 44% of the rms force isn't harmonic at 300 K, so that element's motion is rough from there. No separate long-range electric term is added to the phonons, so the splitting of longitudinal from transverse optical modes is missing at Γ and rough near it.
